# Simulated properties of Sm4Au3Br11, polymorph S1

The nominal charges in Sm4Au3Br11 are Sm +2, Au +1 and Br -1. A structure search gave the polymorphs and their orderings their names. “The learned potential” is the interatomic potential of that search. Our DFT code, like VASP, is a plane-wave DFT code. These logs supplement a report on the compound, whose other calculations supply the inputs that aren't derived here.

S1, an ordered state, as partly relaxed in r²SCAN+rVV10 with no U, in fractional coordinates:
P1; a 7.455, b 8.303, c 18.513, α 95.9, β 100.2, γ 105.9
Sm 0.052 0.102 0.379
Sm 0.033 0.902 0.621
Sm 0.033 0.402 0.619
Sm 0.052 0.603 0.382
Sm 0.977 0.192 0.854
Sm 0.099 0.808 0.137
Sm 0.922 0.680 0.855
Sm 0.146 0.327 0.139
Au 0.506 0.859 0.980
Au 0.866 0.375 0.998
Au 0.620 0.173 0.063
Au 0.190 0.624 0.995
Au 0.884 0.053 0.002
Au 0.194 0.957 0.988
Br 0.247 0.927 0.489
Br 0.247 0.422 0.489
Br 0.313 0.330 0.988
Br 0.746 0.666 0.007
Br 0.414 0.659 0.154
Br 0.662 0.343 0.843
Br 0.659 0.879 0.837
Br 0.421 0.135 0.167
Br 0.189 0.969 0.810
Br 0.894 0.031 0.188
Br 0.879 0.502 0.183
Br 0.193 0.503 0.812
Br 0.272 0.394 0.305
Br 0.318 0.730 0.656
Br 0.814 0.116 0.691
Br 0.768 0.772 0.337
Br 0.841 0.582 0.510
Br 0.843 0.078 0.509
Br 0.260 0.883 0.303
Br 0.317 0.232 0.662
Br 0.803 0.611 0.691
Br 0.768 0.275 0.342
Sm has 6 to 8 Br at 2.88–3.46 Å (uncounted ones from 3.49); Au has 2 to 4 Br at 2.62–3.46 Å (uncounted ones from 3.24).
By those neighbours, the Sm polyhedra share corners, edges and faces with one another and form sheets; the Au polyhedra share corners and edges with one another and form isolated groups. All the bonds between cations and anions together form sheets.

A calculation below may use another cell or other axes, or relax the structure again.

## Magnetism of Sm4Au3Br11, polymorph S1

These runs look for the magnetic ground state. They fix a Hubbard U, try several fillings of the open shells, and go on to compare spin orders where there are any to compare.

Starting structure, polymorph S1, from a relaxation in r²SCAN+rVV10 that didn't meet its tolerances
atoms  volume (Å³ an atom)
36     29.755

Our DFT code, linear response in r²SCAN+U, polymorph S1, in a first state, with U in = Sm 4.0 eV, cell repeated 1×1×1
Crystal: 36 atoms, lattice volume = 1071.169 Å³
The response gave no U.

Our DFT code, linear response in r²SCAN+U, polymorph S1, in the lowest state of the search below, with U in = Sm 4.0 eV, cell repeated 1×1×1
Crystal: 36 atoms, lattice volume = 1071.169 Å³
The response gave no U.

Mean energy of the shell's filled levels (eV), polymorph S1, and the U at which r²SCAN+U meets HSE06: U in + (HSE06 − at U in) / (at U in + 1 − at U in)
element  measured from                       HSE06   at U in  at U in + 1  U (eV)
Sm       the mean of the filled Br p levels  -0.702  -0.87    -1.438       3.7

U by element, polymorph S1. The U used comes from the state before the last search, as the mean over that element's sites, and the last column is how far it moves when recalculated in that search's lowest state
element  U used (eV)  from                           change (eV)
Sm       4.0          not calculated: a trial value  -0.3

Occupation-matrix control in r²SCAN+U, polymorph S1, Sm with 5 electrons: 33 of 38 starts converged (its two orbital bases give 37 distinct high-spin fillings), and the lowest 10 are listed.

start                                           above lowest (eV an ion)  gap (eV)  moments (μB)
↑ x3 y3 z3 y(z2-x2) z(x2-y2), ↓ none            0.0000                    0.00      Sm |m| 5.26 to 5.39
↑ x3 y3 z3 x(y2-z2) xyz, ↓ none                 0.0010                    0.00      Sm |m| 5.26 to 5.39
↑ x3 y3 z3 y(z2-x2) xyz, ↓ none                 0.0043                    0.00      Sm |m| 5.26 to 5.37
↑ z3 z(x2-y2) xyz x(x2-3y2) y(3x2-y2), ↓ none   0.0054                    0.00      Sm |m| 5.26 to 5.37
↑ y3 z3 x(y2-z2) y(z2-x2) z(x2-y2) xyz, ↓ none  0.0054                    0.00      Sm |m| 5.26 to 5.38
↑ z3 xz2 z(x2-y2) xyz y(3x2-y2), ↓ none         0.0069                    0.00      Sm |m| 5.26 to 5.37
↑ z3 xz2 yz2 xyz y(3x2-y2), ↓ none              0.0080                    0.00      Sm |m| 5.25 to 5.38
↑ x3 z3 x(y2-z2) z(x2-y2) xyz, ↓ none           0.0083                    0.00      Sm |m| 5.26 to 5.37
↑ xz2 yz2 z(x2-y2) xyz y(3x2-y2), ↓ none        0.0086                    0.00      Sm |m| 5.26 to 5.38
↑ xz2 z(x2-y2) xyz x(x2-3y2) y(3x2-y2), ↓ none  0.0087                    0.00      Sm |m| 5.25 to 5.37

The routes to the ground state at that U, polymorph S1. Each is named for its start, which the run is free to leave. The fillings tried have the nominal charge's count of electrons, or one within an electron of it. Where none of them beat the state that the search began with, an element's lowest filling is that state's
route                          E (eV)         gap (eV)  moments (μB)
lowest of all                  -206543.23852  0.0       Sm +5.26,+5.28,+5.28,+5.26,-5.33,+5.39,-5.33,+5.36
each element's lowest filling  -206543.2139   0.0       Sm +5.26,+5.28,+5.28,+5.26,+5.32,+5.38,+5.32,+5.35
Our code's search              -206538.41267  0.0       Sm +5.30,+0.91,+0.81,+5.30,-5.37,+5.39,-5.37,+5.37
U-ramping                      not converged            none

Unlike fillings after relaxation of the cell and atoms in r²SCAN+U+D4, polymorph S1. The spin orders are calculated on filling 2
state      atoms  volume (Å³ an atom)  space group  E (eV)         gap (eV)  moments (μB)
filling 1  36     30.363               P1           -206547.69623  0.0       Sm +5.25,+5.26,+5.29,+5.29,+5.43,+5.45,+5.52,+5.51
filling 2  36     30.368               P-1          -206547.69724  0.0       Sm +5.24,+5.26,+5.29,+5.29,+5.43,+5.45,+5.52,+5.52
filling 3  36     30.219               P1           -206543.02781  0.0       Sm +1.00,+5.31,+5.33,-1.00,+5.49,+5.51,+5.58,+5.61

The same in HSE06+D4, polymorph S1
state      E (eV)         gap (eV)  moments (μB)
filling 2  -206222.08768  0.0       Sm +5.20,+5.24,+5.28,+5.27,+5.40,+5.40,+5.49,+5.50

The primitive cell to which the supercells and wavevectors below refer, and its spins, polymorph S1
a =   7.4037  -0.0654  -0.0487  (Å; length 7.404)
b =  -2.3014   8.0194   0.1360  (Å; length 8.344)
c =  -3.2439  -2.6815  18.4405  (Å; length 18.915)
element  fractional position   moment (μB)
Sm       0.0350 0.1097 0.3851  +5.24
Sm       0.0452 0.8970 0.6141  +5.26
Sm       0.0526 0.4031 0.6218  +5.29
Sm       0.0295 0.6041 0.3779  +5.29
Sm       0.9853 0.1725 0.8538  +5.43
Sm       0.0953 0.8334 0.1454  +5.45
Sm       0.9893 0.6731 0.8613  +5.52
Sm       0.0897 0.3325 0.1374  +5.52

Collinear spin orders in r²SCAN+U, polymorph S1, with the occupation matrices held (which in tests changed such energies by up to about a third): the lowest 14 of 32, each against parallel spins in its own supercell (rows of the matrix on the primitive cell)
supercell    spins             above parallel (meV a primitive cell)  gap (eV)
100/010/001  uddududu          -2.247                                 0.01
100/010/001  udduuudu          -0.459                                 0.00
100/010/002  uuuuududdddddddd  0.855                                  0.00
100/010/001  uuuuudud          1.315                                  0.00
101/010/002  ddddududuuuududu  1.490                                  0.01
100/010/002  uddudududuududud  3.342                                  0.00
101/011/002  duddddduuduuuuud  6.144                                  0.00
100/010/001  uuududdd          7.283                                  0.00
101/011/002  duuddduuudduuudd  9.311                                  0.00
100/010/001  udduudud          9.377                                  0.00
100/010/001  udduuddu          9.691                                  0.00
100/010/001  uuuddddu          10.294                                 0.00
101/010/002  dddduuuuuuuudddd  10.575                                 0.00
101/011/002  udududddduduuuuu  10.737                                 0.00

The order that is called the lowest from here on, polymorph S1
uddududu in 100/010/001
By total energy a primitive cell, a run in another supercell lies below it, because the two supercells' parallel starts differ by more than its lead over that run. That can come from their k-meshes, or from a parallel start trapped in a higher state, which would flatter its supercell's orders, so this order may not be the lowest.

The lowest order after its own relaxation in r²SCAN+U+D4, polymorph S1
state         atoms  volume (Å³ an atom)  space group  E (eV)         gap (eV)  moments (μB)
lowest order  36     30.355               P-1          -206547.70288  0.006     Sm +5.24,-5.25,-5.29,+5.28,-5.44,+5.45,-5.53,+5.53

The calculations on polymorph S1 stopped here
The hybrid's relaxation didn't end.

### Limits

An order is the lowest only among the collinear ones that were tried, and on the one state of the open shells that they started from. Any temperature is for classical spins with fitted couplings. For an open f shell that isn't half filled, those leave out the shell's large anisotropy, and the temperature is no prediction.

## Thermal expansion and heat capacity of polymorph S1

The phonons here are calculated in the learned interatomic potential that was used for the structure search.

A harmonic crystal doesn't expand. A real one does because its frequencies change with strain, so that straining it can lower the phonons' free energy at the cost of some elastic energy. Two routes are taken. The first expands to first order about the static structure, which gives every direction. The second finds the least of the free energy over several volumes, which also gives the bulk modulus against temperature, but it keeps the static shape of the cell at each volume. Neither includes the change of frequency that the phonons' own amplitudes bring.

### Polymorph S1

The structure (P1, 36 atoms) was taken from DFT and relaxed again in the learned potential, since phonons need a structure at rest in the forces that are used. Its volume went from 29.755 to 28.842 Å³ per atom, a change of −3.1%, and the furthest that an atom moved within the cell was 0.259 Å. The conventional cell is then a = 7.530, b = 8.280 and c = 17.774 Å, with α = 96.3°, β = 99.4° and γ = 105.7°.

The force constants come from moving each of the 36 atoms of the primitive cell by ±0.02 Å along three axes, in a supercell of 1440 atoms whose shortest repeat is 37.6 Å. On a mesh of 10×10×4 wave vectors, which avoids Γ, the frequencies reach 5.92 THz and average 3.15 THz. The lowest is 0.13 THz, so none is imaginary.

The mesh's modes are spread as follows, per atom of the crystal. Each mode is divided among the elements by their shares of its kinetic energy.

| Frequency (THz) | All | Br | Sm | Au |
| --- | --- | --- | --- | --- |
| 0.00 to 0.20 | 0.0010 | 0.0004 | 0.0003 | 0.0003 |
| 0.20 to 0.39 | 0.0079 | 0.0032 | 0.0022 | 0.0026 |
| 0.39 to 0.59 | 0.0485 | 0.0118 | 0.0079 | 0.0287 |
| 0.59 to 0.79 | 0.0629 | 0.0181 | 0.0132 | 0.0316 |
| 0.79 to 0.99 | 0.0608 | 0.0222 | 0.0181 | 0.0206 |
| 0.99 to 1.18 | 0.0678 | 0.0251 | 0.0219 | 0.0209 |
| 1.18 to 1.38 | 0.0721 | 0.0268 | 0.0259 | 0.0194 |
| 1.38 to 1.58 | 0.1035 | 0.0397 | 0.0406 | 0.0232 |
| 1.58 to 1.78 | 0.1219 | 0.0388 | 0.0409 | 0.0422 |
| 1.78 to 1.97 | 0.0829 | 0.0341 | 0.0226 | 0.0263 |
| 1.97 to 2.17 | 0.1204 | 0.0650 | 0.0275 | 0.0279 |
| 2.17 to 2.37 | 0.1286 | 0.0798 | 0.0262 | 0.0227 |
| 2.37 to 2.57 | 0.1779 | 0.1190 | 0.0376 | 0.0213 |
| 2.57 to 2.76 | 0.1517 | 0.1110 | 0.0260 | 0.0146 |
| 2.76 to 2.96 | 0.1339 | 0.0985 | 0.0228 | 0.0126 |
| 2.96 to 3.16 | 0.1125 | 0.0795 | 0.0193 | 0.0137 |
| 3.16 to 3.36 | 0.1603 | 0.1236 | 0.0203 | 0.0164 |
| 3.36 to 3.55 | 0.1742 | 0.1377 | 0.0236 | 0.0129 |
| 3.55 to 3.75 | 0.1628 | 0.1215 | 0.0240 | 0.0173 |
| 3.75 to 3.95 | 0.2047 | 0.1660 | 0.0243 | 0.0144 |
| 3.95 to 4.15 | 0.1200 | 0.0849 | 0.0233 | 0.0118 |
| 4.15 to 4.34 | 0.0781 | 0.0497 | 0.0165 | 0.0118 |
| 4.34 to 4.54 | 0.1033 | 0.0677 | 0.0270 | 0.0087 |
| 4.54 to 4.74 | 0.0962 | 0.0601 | 0.0283 | 0.0078 |
| 4.74 to 4.94 | 0.1303 | 0.0859 | 0.0337 | 0.0106 |
| 4.94 to 5.13 | 0.1254 | 0.0887 | 0.0309 | 0.0058 |
| 5.13 to 5.33 | 0.0776 | 0.0426 | 0.0317 | 0.0034 |
| 5.33 to 5.53 | 0.0650 | 0.0259 | 0.0249 | 0.0142 |
| 5.53 to 5.73 | 0.0197 | 0.0052 | 0.0050 | 0.0095 |
| 5.73 to 5.92 | 0.0281 | 0.0008 | 0.0003 | 0.0270 |

#### Heat capacity and entropy

With x = hν/kT, a mode adds k·x²eˣ/(eˣ − 1)² to the heat capacity, k[x/(eˣ − 1) − ln(1 − e⁻ˣ)] to the entropy, and hν/2 + kT ln(1 − e⁻ˣ) to the free energy. These are averaged over the mesh, and given per atom. The mean square frequency is 11.65 THz², which corresponds to a Debye temperature of (h/k)·√(5⟨ν²⟩/3) = 212 K.

| T (K) | Free energy (meV) | Energy (meV) | Entropy (k) | Cv (k) | Cv (J/(g K)) |
| --- | --- | --- | --- | --- | --- |
| 0 | 19.53 | 19.53 | 0.0000 | 0.0000 | 0.0000 |
| 30 | 19.15 | 20.27 | 0.4328 | 0.7935 | 0.0573 |
| 40 | 18.66 | 21.13 | 0.7164 | 1.1920 | 0.0861 |
| 50 | 17.91 | 22.31 | 1.0209 | 1.5386 | 0.1112 |
| 75 | 14.90 | 26.32 | 1.7682 | 2.1275 | 0.1537 |
| 100 | 10.36 | 31.28 | 2.4281 | 2.4433 | 0.1765 |
| 125 | 4.50 | 36.75 | 2.9941 | 2.6203 | 0.1893 |
| 150 | −2.49 | 42.52 | 3.4820 | 2.7266 | 0.1970 |
| 200 | −19.29 | 54.55 | 4.2842 | 2.8404 | 0.2052 |
| 250 | −39.17 | 66.92 | 4.9246 | 2.8960 | 0.2093 |
| 300 | −61.57 | 79.47 | 5.4556 | 2.9271 | 0.2115 |
| 350 | −86.08 | 92.13 | 5.9084 | 2.9461 | 0.2129 |
| 400 | −112.40 | 104.85 | 6.3026 | 2.9586 | 0.2138 |
| 450 | −140.32 | 117.61 | 6.6516 | 2.9672 | 0.2144 |
| 500 | −169.67 | 130.41 | 6.9646 | 2.9734 | 0.2148 |
| 600 | −232.09 | 156.07 | 7.5075 | 2.9815 | 0.2154 |
| 700 | −298.82 | 181.79 | 7.9675 | 2.9864 | 0.2158 |
| 800 | −369.24 | 207.54 | 8.3665 | 2.9895 | 0.2160 |
| 900 | −442.88 | 233.31 | 8.7187 | 2.9917 | 0.2162 |
| 1000 | −519.39 | 259.10 | 9.0340 | 2.9933 | 0.2163 |

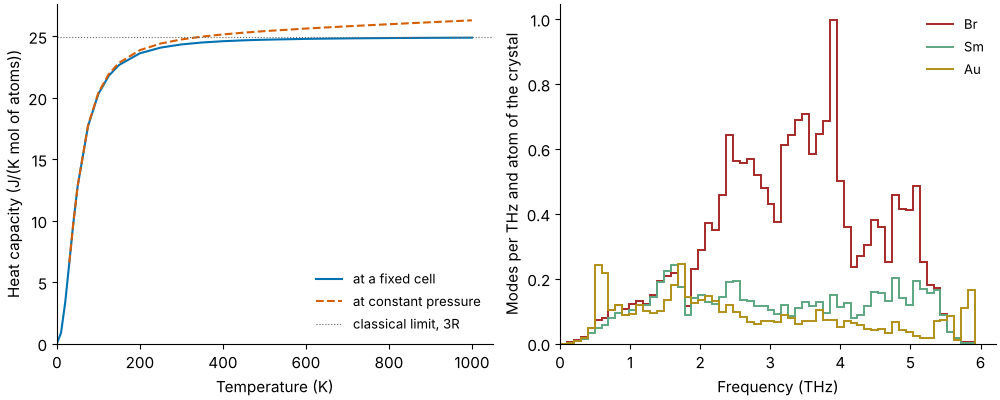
The lattice's heat capacity in S1 (left), and the density of the phonons from which it comes, divided among the elements by their shares of each mode's kinetic energy (right).

#### Stiffness

The cell was strained by ±0.6% in each of the six Voigt directions, with shears as engineering strains, and its atoms were relaxed each time. x, y and z are the Cartesian axes in which the conventional cell's unit vectors are a = (1.000, 0.002, 0.009), b = (−0.273, 0.962, 0.001), c = (−0.172, −0.164, 0.971). Stresses are in GPa, and positive in tension.

| Strain | xx | yy | zz | yz | xz | xy | Energy (meV/atom) | Largest shift (Å) |
| --- | --- | --- | --- | --- | --- | --- | --- | --- |
| +xx | 0.200 | 0.125 | 0.100 | 0.012 | −0.021 | −0.024 | 0.110 | 0.018 |
| −xx | −0.215 | −0.131 | −0.104 | −0.011 | 0.020 | 0.027 | 0.118 | 0.018 |
| +yy | 0.125 | 0.346 | 0.128 | −0.012 | −0.011 | −0.054 | 0.188 | 0.030 |
| −yy | −0.132 | −0.353 | −0.130 | 0.013 | 0.010 | 0.056 | 0.190 | 0.032 |
| +zz | 0.098 | 0.126 | 0.342 | −0.015 | −0.051 | −0.014 | 0.186 | 0.022 |
| −zz | −0.106 | −0.132 | −0.365 | 0.017 | 0.055 | 0.013 | 0.198 | 0.023 |
| +yz | 0.011 | −0.012 | −0.017 | 0.098 | −0.013 | −0.011 | 0.056 | 0.010 |
| −yz | −0.012 | 0.012 | 0.015 | −0.096 | 0.013 | 0.012 | 0.055 | 0.011 |
| +xz | −0.021 | −0.011 | −0.054 | −0.012 | 0.058 | 0.007 | 0.034 | 0.011 |
| −xz | 0.020 | 0.010 | 0.051 | 0.013 | −0.058 | −0.008 | 0.034 | 0.011 |
| +xy | −0.027 | −0.054 | −0.012 | −0.011 | 0.007 | 0.064 | 0.034 | 0.026 |
| −xy | 0.025 | 0.055 | 0.013 | 0.011 | −0.008 | −0.062 | 0.036 | 0.027 |

Each column of the stiffness is the difference between two such stresses over 0.012. So C₁₁ = (0.200 − (−0.215))/0.012 = 34.7 GPa. Making the matrix symmetric and giving it the relaxed structure's symmetry changes no entry by more than 0.1 GPa.

| C (GPa) | xx | yy | zz | yz | xz | xy |
| --- | --- | --- | --- | --- | --- | --- |
| xx | 34.7 | 21.4 | 17.0 | 1.9 | −3.4 | −4.3 |
| yy | 21.4 | 58.2 | 21.5 | −2.0 | −1.8 | −9.1 |
| zz | 17.0 | 21.5 | 58.9 | −2.6 | −8.8 | −2.2 |
| yz | 1.9 | −2.0 | −2.6 | 16.2 | −2.1 | −1.9 |
| xz | −3.4 | −1.8 | −8.8 | −2.1 | 9.7 | 1.3 |
| xy | −4.3 | −9.1 | −2.2 | −1.9 | 1.3 | 10.5 |

Its least eigenvalue is 7.0 GPa, so it resists every strain. Its inverse is the compliance S, and one over the sum of S's upper left nine entries is the static bulk modulus under even pressure, 24.1 GPa.

#### Grüneisen parameters

The force constants were calculated again in each of the twelve strained cells. A mode with eigenvector e and angular frequency ω then has γᵢ = −⟨e|∂D/∂εᵢ|e⟩/(2ω²) = −∂ln ω/∂εᵢ, where D is the dynamical matrix, and its volume parameter is the mean of γ along x, y and z. The optical modes at Γ are these. Modes within 0.005 THz share their mean. No separate long-range electric term is added to the phonons, so the splitting of longitudinal from transverse optical modes is missing at Γ and rough near it.

| Mode | THz | Mostly | γ xx | γ yy | γ zz | γ volume |
| --- | --- | --- | --- | --- | --- | --- |
| 4 | 0.58 | Au 84% | −9.38 | −1.91 | −8.83 | −6.71 |
| 5 | 0.69 | Au 69% | 0.86 | −0.17 | −0.74 | −0.02 |
| 6 | 0.73 | Br 53% | 1.20 | −0.05 | 2.05 | 1.07 |
| 7 | 0.81 | Br 39% | 1.78 | 0.92 | 3.49 | 2.06 |
| 8 | 0.87 | Br 38% | −1.54 | 0.90 | 1.79 | 0.38 |
| 9 | 1.08 | Au 69% | 0.51 | 3.28 | 0.84 | 1.54 |
| 10 | 1.16 | Au 35% | 1.16 | 1.47 | 1.33 | 1.32 |
| 11 | 1.28 | Au 60% | −0.77 | −0.33 | 1.61 | 0.17 |
| 12 | 1.33 | Au 39% | −0.07 | 0.90 | 3.17 | 1.33 |
| 13 | 1.49 | Sm 51% | 0.18 | 0.63 | 0.34 | 0.38 |
| 14 | 1.51 | Sm 52% | 0.10 | 0.56 | 0.44 | 0.36 |
| 15 | 1.54 | Sm 57% | 0.35 | 0.42 | 3.48 | 1.42 |
| 16 | 1.56 | Sm 37% | 0.34 | 1.56 | 0.59 | 0.83 |
| 17 | 1.62 | Sm 42% | 0.46 | 1.16 | 1.23 | 0.95 |
| 18 | 1.64 | Sm 44% | 0.14 | 0.84 | 1.63 | 0.87 |
| 19 | 1.71 | Au 53% | 0.12 | 0.81 | 3.69 | 1.54 |
| 20 | 1.76 | Au 67% | 0.63 | −0.22 | 1.74 | 0.72 |
| 21 | 1.77 | Au 41% | −0.12 | 0.70 | 2.88 | 1.16 |
| 22 | 1.94 | Br 57% | 0.03 | −0.20 | 3.70 | 1.18 |
| 23 | 1.96 | Br 47% | 0.51 | 0.49 | 3.37 | 1.45 |
| 24 | 2.02 | Br 58% | 0.15 | 0.69 | 3.98 | 1.61 |
| 25 | 2.04 | Sm 44% | 0.41 | 0.49 | 3.15 | 1.35 |
| 26 | 2.10 | Br 61% | 0.97 | 0.27 | 3.27 | 1.50 |
| 27 | 2.13 | Br 51% | 1.38 | 0.42 | 3.01 | 1.60 |
| 28 | 2.15 | Br 41% | 0.30 | 0.55 | 2.01 | 0.95 |
| 29 | 2.23 | Br 62% | 0.91 | 1.36 | 1.22 | 1.16 |
| 30 | 2.27 | Br 75% | 0.74 | 1.67 | 1.73 | 1.38 |
| 31 | 2.30 | Br 62% | 0.74 | 1.36 | 1.87 | 1.33 |
| 32 | 2.37 | Br 84% | 0.57 | 0.94 | 2.43 | 1.31 |
| 33 | 2.41 | Br 82% | 0.77 | 1.53 | 1.71 | 1.34 |
| 34 | 2.47 | Br 81% | 0.62 | 1.39 | 2.54 | 1.52 |
| 35 | 2.49 | Br 63% | 0.71 | 0.66 | 2.53 | 1.30 |
| 36 | 2.53 | Br 79% | 0.92 | 1.68 | 2.05 | 1.55 |
| 37 | 2.55 | Br 68% | 1.10 | 1.28 | 1.97 | 1.45 |
| 38 | 2.60 | Br 56% | 0.95 | 0.73 | 1.65 | 1.11 |
| 39 | 2.62 | Br 59% | 1.49 | 1.26 | 1.46 | 1.40 |
| 40 | 2.65 | Br 74% | 0.76 | 1.04 | 2.65 | 1.48 |
| 41 | 2.71 | Br 71% | 1.09 | 1.39 | 1.53 | 1.33 |
| 42 | 2.73 | Br 82% | 1.13 | 1.45 | 2.21 | 1.59 |
| 43 | 2.75 | Br 73% | 0.96 | 0.65 | 2.78 | 1.46 |
| 44 | 2.77 | Br 72% | 0.75 | 1.28 | 1.00 | 1.01 |
| 45 | 2.81 | Br 80% | 1.13 | 0.78 | 2.71 | 1.54 |
| 46 | 2.85 | Br 70% | 0.66 | 1.14 | 1.20 | 1.00 |
| 47 | 2.93 | Br 67% | 0.96 | 1.17 | 2.19 | 1.44 |
| 48 | 2.95 | Br 79% | 1.18 | 1.09 | 2.33 | 1.53 |
| 49 | 3.01 | Br 69% | 1.19 | 0.86 | 0.88 | 0.98 |
| 50 | 3.04 | Br 79% | 1.01 | 1.46 | 1.45 | 1.31 |
| 51 | 3.08 | Br 80% | 0.49 | 0.93 | 1.79 | 1.07 |
| 52 | 3.13 | Br 81% | 0.56 | 0.80 | 0.73 | 0.70 |
| 53 | 3.15 | Br 71% | 0.60 | 0.93 | 0.96 | 0.83 |
| 54 | 3.23 | Br 76% | 0.86 | 0.98 | 1.26 | 1.03 |
| 55 | 3.24 | Br 80% | 0.91 | 1.62 | 1.43 | 1.32 |
| 56 | 3.25 | Br 89% | 0.69 | 1.08 | 0.74 | 0.83 |
| 57 | 3.26 | Br 60% | 1.27 | 1.17 | 1.65 | 1.36 |
| 58 | 3.33 | Br 80% | 1.22 | 0.93 | 1.72 | 1.29 |
| 59 | 3.36 | Br 85% | 1.02 | 1.04 | 1.45 | 1.17 |
| 60 | 3.41 | Br 79% | 0.99 | 1.17 | 1.47 | 1.21 |
| 61 | 3.44 | Br 66% | 0.98 | 1.36 | 1.14 | 1.16 |
| 62 | 3.45 | Br 79% | 0.71 | 1.00 | 1.48 | 1.06 |
| 63 | 3.49 | Br 79% | 0.70 | 1.26 | 1.10 | 1.02 |
| 64 | 3.49 | Br 52% | 0.59 | 0.89 | 0.89 | 0.79 |
| 65 | 3.52 | Br 72% | 0.87 | 1.38 | 1.01 | 1.09 |
| 66 | 3.57 | Br 76% | 0.91 | 1.01 | 1.52 | 1.15 |
| 67 | 3.60 | Br 72% | 0.66 | 1.20 | 1.34 | 1.07 |
| 68 | 3.64 | Br 65% | 1.12 | 0.93 | 0.96 | 1.00 |
| 69 | 3.66 | Br 49% | 0.31 | 0.86 | 0.79 | 0.65 |
| 70 | 3.73 | Br 83% | 0.37 | 1.40 | 0.72 | 0.83 |
| 71 | 3.75 | Br 82% | 0.60 | 1.27 | 0.73 | 0.87 |
| 72 | 3.77 | Br 78% | 0.74 | 1.39 | 1.05 | 1.06 |
| 73 | 3.82 | Br 81% | 0.60 | 1.27 | 1.04 | 0.97 |
| 74 | 3.86 | Br 85% | 0.51 | 0.87 | 1.30 | 0.89 |
| 75 | 3.87 | Br 84% | 0.47 | 1.20 | 1.02 | 0.90 |
| 76 | 3.92 | Br 87% | 0.49 | 0.92 | 0.82 | 0.74 |
| 77 | 3.93 | Br 82% | 0.46 | 1.20 | 1.14 | 0.93 |
| 78 | 3.94 | Br 81% | 0.67 | 1.27 | 0.88 | 0.94 |
| 79 | 3.98 | Br 63% | 0.55 | 1.47 | 0.87 | 0.97 |
| 80 | 4.00 | Br 80% | 0.72 | 1.24 | 1.28 | 1.08 |
| 81 | 4.03 | Br 63% | 1.85 | 0.86 | 0.78 | 1.16 |
| 82 | 4.11 | Br 65% | 0.54 | 1.45 | 1.20 | 1.06 |
| 83 | 4.15 | Br 67% | 1.13 | 1.19 | 0.95 | 1.09 |
| 84 | 4.23 | Br 72% | 1.60 | 1.73 | 1.07 | 1.47 |
| 85 | 4.28 | Br 74% | 0.47 | 1.21 | 1.11 | 0.93 |
| 86 | 4.32 | Br 69% | 1.03 | 1.15 | 1.18 | 1.12 |
| 87 | 4.42 | Br 79% | 0.43 | 1.38 | 1.40 | 1.07 |
| 88 | 4.45 | Br 72% | 1.35 | 1.59 | 0.95 | 1.30 |
| 89 | 4.51 | Br 75% | 0.63 | 1.42 | 1.12 | 1.06 |
| 90 | 4.52 | Br 68% | 0.67 | 1.58 | 1.24 | 1.16 |
| 91 | 4.60 | Br 78% | 1.46 | 1.54 | 0.94 | 1.32 |
| 92 | 4.69 | Br 63% | 0.58 | 1.42 | 0.73 | 0.91 |
| 93 | 4.75 | Br 63% | 0.83 | 1.25 | 1.19 | 1.09 |
| 94 | 4.82 | Br 61% | 0.49 | 1.33 | 1.03 | 0.95 |
| 95 | 4.84 | Br 76% | 0.92 | 0.71 | 1.82 | 1.15 |
| 96 | 4.90 | Br 81% | 0.68 | 0.51 | 1.80 | 1.00 |
| 97 | 4.99 | Br 50% | 1.27 | 0.75 | 1.42 | 1.15 |
| 98 | 5.06 | Br 61% | 1.19 | 1.04 | 1.24 | 1.16 |
| 99 | 5.11 | Br 63% | 0.50 | 1.40 | 0.73 | 0.87 |
| 100 | 5.12 | Br 59% | 0.68 | 0.91 | 0.72 | 0.77 |
| 101 | 5.14 | Br 76% | 0.61 | 0.80 | 1.62 | 1.01 |
| 102 | 5.19 | Br 49% | 0.40 | 1.36 | 0.49 | 0.75 |
| 103 | 5.20 | Br 47% | 0.57 | 1.25 | 0.49 | 0.77 |
| 104 | 5.30 | Br 53% | 0.24 | 1.31 | 0.40 | 0.65 |
| 105 | 5.36 | Sm 43% | 0.70 | 1.15 | 0.51 | 0.79 |
| 106 | 5.38 | Sm 39% | 0.73 | 1.11 | 0.44 | 0.76 |
| 107 | 5.42 | Au 39% | 1.13 | 0.94 | 0.51 | 0.86 |
| 108 | 5.84 | Au 98% | 1.15 | 0.61 | 0.46 | 0.74 |

Over the whole mesh, with the branches numbered by frequency at each wave vector:

| Branch | Range (THz) | Mean γ | Its standard deviation | Heat capacity at 300 K (k) | Mostly |
| --- | --- | --- | --- | --- | --- |
| 1 | 0.13 to 0.57 | −1.99 | 3.47 | 1.000 | Au 58% |
| 2 | 0.17 to 0.66 | −1.31 | 2.78 | 0.999 | Au 61% |
| 3 | 0.28 to 0.76 | −0.22 | 2.75 | 0.999 | Au 48% |
| 4 | 0.52 to 0.85 | 0.70 | 2.08 | 0.999 | Au 47% |
| 5 | 0.58 to 0.91 | 1.21 | 1.23 | 0.999 | Au 41% |
| 6 | 0.69 to 1.01 | 1.48 | 0.58 | 0.998 | Br 39% |
| 7 | 0.79 to 1.08 | 1.29 | 0.51 | 0.998 | Br 39% |
| 8 | 0.87 to 1.18 | 1.37 | 0.50 | 0.998 | Br 40% |
| 9 | 1.06 to 1.23 | 1.14 | 0.44 | 0.997 | Br 35% |
| 10 | 1.10 to 1.31 | 1.02 | 0.37 | 0.997 | Br 37% |
| 11 | 1.22 to 1.41 | 1.05 | 0.34 | 0.996 | Br 36% |
| 12 | 1.28 to 1.46 | 0.90 | 0.26 | 0.996 | Br 38% |
| 13 | 1.35 to 1.52 | 0.84 | 0.26 | 0.996 | Br 40% |
| 14 | 1.42 to 1.57 | 0.93 | 0.24 | 0.995 | Sm 39% |
| 15 | 1.48 to 1.61 | 0.94 | 0.22 | 0.995 | Sm 40% |
| 16 | 1.53 to 1.65 | 0.96 | 0.23 | 0.995 | Sm 39% |
| 17 | 1.57 to 1.70 | 0.95 | 0.18 | 0.994 | Sm 37% |
| 18 | 1.62 to 1.74 | 0.96 | 0.15 | 0.994 | Sm 39% |
| 19 | 1.65 to 1.78 | 1.05 | 0.18 | 0.994 | Au 37% |
| 20 | 1.73 to 1.84 | 1.10 | 0.28 | 0.993 | Au 46% |
| 21 | 1.76 to 1.91 | 1.15 | 0.29 | 0.993 | Au 44% |
| 22 | 1.84 to 1.97 | 1.26 | 0.23 | 0.992 | Br 45% |
| 23 | 1.92 to 2.01 | 1.29 | 0.18 | 0.992 | Br 51% |
| 24 | 1.97 to 2.07 | 1.29 | 0.18 | 0.991 | Br 51% |
| 25 | 2.03 to 2.11 | 1.27 | 0.22 | 0.991 | Br 49% |
| 26 | 2.06 to 2.16 | 1.34 | 0.17 | 0.991 | Br 59% |
| 27 | 2.08 to 2.19 | 1.27 | 0.12 | 0.990 | Br 58% |
| 28 | 2.15 to 2.24 | 1.32 | 0.17 | 0.990 | Br 58% |
| 29 | 2.19 to 2.29 | 1.27 | 0.13 | 0.989 | Br 57% |
| 30 | 2.24 to 2.33 | 1.29 | 0.14 | 0.989 | Br 63% |
| 31 | 2.29 to 2.38 | 1.38 | 0.14 | 0.989 | Br 65% |
| 32 | 2.33 to 2.40 | 1.35 | 0.15 | 0.988 | Br 70% |
| 33 | 2.35 to 2.44 | 1.32 | 0.12 | 0.988 | Br 68% |
| 34 | 2.39 to 2.47 | 1.28 | 0.12 | 0.988 | Br 67% |
| 35 | 2.42 to 2.49 | 1.33 | 0.10 | 0.987 | Br 67% |
| 36 | 2.44 to 2.54 | 1.35 | 0.12 | 0.987 | Br 66% |
| 37 | 2.48 to 2.58 | 1.33 | 0.13 | 0.987 | Br 66% |
| 38 | 2.49 to 2.61 | 1.36 | 0.13 | 0.986 | Br 66% |
| 39 | 2.52 to 2.66 | 1.37 | 0.12 | 0.986 | Br 68% |
| 40 | 2.56 to 2.68 | 1.36 | 0.11 | 0.985 | Br 73% |
| 41 | 2.59 to 2.72 | 1.34 | 0.11 | 0.985 | Br 75% |
| 42 | 2.64 to 2.76 | 1.34 | 0.10 | 0.985 | Br 75% |
| 43 | 2.67 to 2.77 | 1.28 | 0.11 | 0.984 | Br 75% |
| 44 | 2.71 to 2.80 | 1.32 | 0.11 | 0.984 | Br 75% |
| 45 | 2.76 to 2.84 | 1.38 | 0.14 | 0.983 | Br 74% |
| 46 | 2.81 to 2.89 | 1.32 | 0.13 | 0.983 | Br 74% |
| 47 | 2.84 to 2.92 | 1.32 | 0.11 | 0.982 | Br 73% |
| 48 | 2.88 to 2.98 | 1.32 | 0.11 | 0.982 | Br 71% |
| 49 | 2.92 to 3.03 | 1.29 | 0.12 | 0.981 | Br 71% |
| 50 | 2.96 to 3.06 | 1.27 | 0.09 | 0.981 | Br 73% |
| 51 | 3.01 to 3.12 | 1.22 | 0.11 | 0.980 | Br 67% |
| 52 | 3.05 to 3.16 | 1.13 | 0.25 | 0.980 | Br 72% |
| 53 | 3.13 to 3.20 | 1.03 | 0.17 | 0.979 | Br 73% |
| 54 | 3.17 to 3.25 | 1.11 | 0.13 | 0.978 | Br 72% |
| 55 | 3.19 to 3.29 | 1.02 | 0.11 | 0.978 | Br 75% |
| 56 | 3.22 to 3.33 | 1.04 | 0.11 | 0.977 | Br 78% |
| 57 | 3.25 to 3.36 | 1.06 | 0.11 | 0.977 | Br 80% |
| 58 | 3.27 to 3.40 | 1.08 | 0.12 | 0.977 | Br 80% |
| 59 | 3.30 to 3.43 | 1.11 | 0.09 | 0.976 | Br 81% |
| 60 | 3.34 to 3.46 | 1.12 | 0.10 | 0.976 | Br 81% |
| 61 | 3.38 to 3.50 | 1.07 | 0.08 | 0.975 | Br 79% |
| 62 | 3.41 to 3.51 | 1.07 | 0.08 | 0.975 | Br 79% |
| 63 | 3.46 to 3.54 | 1.05 | 0.07 | 0.974 | Br 79% |
| 64 | 3.48 to 3.55 | 1.05 | 0.06 | 0.974 | Br 77% |
| 65 | 3.52 to 3.58 | 1.05 | 0.08 | 0.973 | Br 77% |
| 66 | 3.55 to 3.65 | 1.09 | 0.09 | 0.973 | Br 76% |
| 67 | 3.58 to 3.67 | 1.09 | 0.10 | 0.972 | Br 76% |
| 68 | 3.64 to 3.70 | 0.98 | 0.07 | 0.972 | Br 72% |
| 69 | 3.67 to 3.73 | 0.97 | 0.10 | 0.971 | Br 75% |
| 70 | 3.70 to 3.76 | 0.96 | 0.08 | 0.971 | Br 73% |
| 71 | 3.73 to 3.81 | 0.95 | 0.07 | 0.970 | Br 78% |
| 72 | 3.76 to 3.83 | 0.95 | 0.06 | 0.970 | Br 80% |
| 73 | 3.79 to 3.86 | 0.94 | 0.07 | 0.969 | Br 81% |
| 74 | 3.82 to 3.88 | 0.92 | 0.06 | 0.969 | Br 82% |
| 75 | 3.85 to 3.91 | 0.92 | 0.06 | 0.969 | Br 82% |
| 76 | 3.87 to 3.92 | 0.90 | 0.06 | 0.968 | Br 82% |
| 77 | 3.89 to 3.94 | 0.93 | 0.07 | 0.968 | Br 80% |
| 78 | 3.92 to 3.96 | 0.94 | 0.07 | 0.967 | Br 82% |
| 79 | 3.94 to 4.01 | 0.97 | 0.07 | 0.967 | Br 80% |
| 80 | 3.98 to 4.07 | 1.11 | 0.08 | 0.966 | Br 69% |
| 81 | 4.03 to 4.13 | 1.12 | 0.07 | 0.965 | Br 67% |
| 82 | 4.08 to 4.18 | 1.12 | 0.06 | 0.964 | Br 63% |
| 83 | 4.12 to 4.27 | 1.14 | 0.07 | 0.963 | Br 59% |
| 84 | 4.19 to 4.39 | 1.13 | 0.13 | 0.962 | Br 65% |
| 85 | 4.24 to 4.47 | 1.10 | 0.09 | 0.961 | Br 63% |
| 86 | 4.29 to 4.52 | 1.07 | 0.07 | 0.960 | Br 63% |
| 87 | 4.35 to 4.56 | 1.11 | 0.09 | 0.959 | Br 65% |
| 88 | 4.41 to 4.59 | 1.10 | 0.10 | 0.958 | Br 68% |
| 89 | 4.46 to 4.61 | 1.11 | 0.08 | 0.957 | Br 66% |
| 90 | 4.50 to 4.66 | 1.10 | 0.08 | 0.956 | Br 65% |
| 91 | 4.55 to 4.70 | 1.07 | 0.09 | 0.955 | Br 65% |
| 92 | 4.60 to 4.77 | 0.99 | 0.10 | 0.954 | Br 60% |
| 93 | 4.72 to 4.81 | 1.03 | 0.10 | 0.953 | Br 60% |
| 94 | 4.77 to 4.84 | 0.98 | 0.09 | 0.952 | Br 63% |
| 95 | 4.80 to 4.86 | 1.04 | 0.08 | 0.952 | Br 70% |
| 96 | 4.84 to 4.92 | 1.03 | 0.08 | 0.951 | Br 70% |
| 97 | 4.89 to 4.98 | 0.97 | 0.11 | 0.950 | Br 68% |
| 98 | 4.93 to 5.06 | 1.08 | 0.09 | 0.949 | Br 77% |
| 99 | 4.96 to 5.10 | 0.91 | 0.11 | 0.948 | Br 69% |
| 100 | 5.01 to 5.13 | 0.87 | 0.07 | 0.947 | Br 69% |
| 101 | 5.05 to 5.15 | 0.84 | 0.08 | 0.946 | Br 63% |
| 102 | 5.09 to 5.27 | 0.86 | 0.09 | 0.945 | Br 67% |
| 103 | 5.13 to 5.32 | 0.76 | 0.03 | 0.944 | Br 53% |
| 104 | 5.18 to 5.41 | 0.76 | 0.07 | 0.942 | Br 48% |
| 105 | 5.25 to 5.46 | 0.74 | 0.06 | 0.941 | Br 47% |
| 106 | 5.33 to 5.53 | 0.78 | 0.12 | 0.939 | Br 40% |
| 107 | 5.42 to 5.73 | 0.91 | 0.22 | 0.937 | Au 45% |
| 108 | 5.76 to 5.92 | 0.77 | 0.08 | 0.930 | Au 97% |

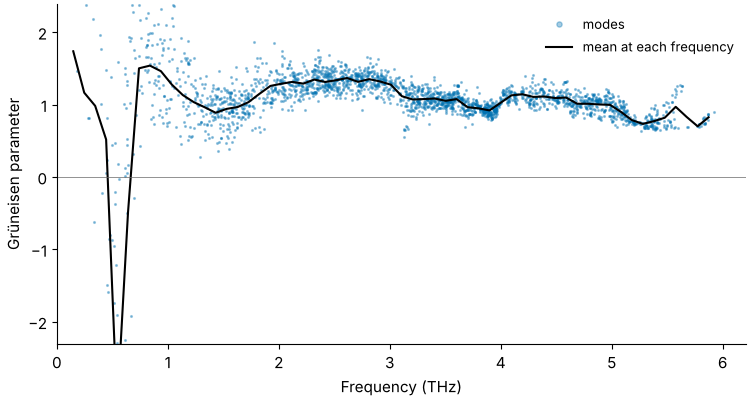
The volume Grüneisen parameters of 2,500 modes of S1 picked at random from the mesh, of which 31 lie outside the plot. A positive one softens as the crystal swells. Modes with a negative one hold 1.9% of the heat capacity at 300 K.

#### Expansion to first order

Warming at a fixed cell builds up a thermal pressure, positive in compression, whose slope with temperature is Σ c·γᵢ/V over the modes, where c is a mode's heat capacity. Letting the cell yield turns that into α = S·Σ c·γ/V. At 300 K, Cv = 2.9271 k per atom and V = 28.842 Å³ per atom, so Cv/V = 1.4012 MPa/K.

| Direction | γ, weighted by heat capacity | Thermal pressure's slope (MPa/K) | α (10⁻⁶/K) |
| --- | --- | --- | --- |
| xx | 0.708 | 0.992 | 9.24 |
| yy | 1.026 | 1.438 | 9.96 |
| zz | 1.377 | 1.930 | 28.13 |
| yz | −0.100 | −0.140 | −3.03 |
| xz | −0.117 | −0.165 | 14.02 |
| xy | −0.180 | −0.253 | −8.15 |

The first three add up to a volume coefficient of 47.3×10⁻⁶/K, and the shears are engineering strains. The tensor's principal values are 4.6, 11.9, 30.8×10⁻⁶/K. Zero-point motion alone swells the static cell by 0.36% in volume. The heat capacity at constant pressure adds T·V·α·C·α, which is 0.0488 k per atom at 300 K.

| T (K) | γ = αBV/Cv | α along a (10⁻⁶/K) | along b | along c | α volume | Volume over the static one (%) | Cp (J/(K mol of atoms)) |
| --- | --- | --- | --- | --- | --- | --- | --- |
| 30 | 0.780 | 1.65 | 2.39 | 7.01 | 12.27 | 0.376 | 6.601 |
| 40 | 0.810 | 2.78 | 3.78 | 11.23 | 19.14 | 0.392 | 9.922 |
| 50 | 0.819 | 3.93 | 5.21 | 14.46 | 24.98 | 0.414 | 12.813 |
| 75 | 0.821 | 6.11 | 7.95 | 19.30 | 34.63 | 0.490 | 17.745 |
| 100 | 0.820 | 7.35 | 9.52 | 21.65 | 39.70 | 0.583 | 20.412 |
| 125 | 0.818 | 8.07 | 10.43 | 22.91 | 42.50 | 0.686 | 21.925 |
| 150 | 0.817 | 8.51 | 10.98 | 23.64 | 44.18 | 0.795 | 22.849 |
| 200 | 0.816 | 8.98 | 11.58 | 24.41 | 45.97 | 1.021 | 23.873 |
| 250 | 0.816 | 9.22 | 11.87 | 24.79 | 46.84 | 1.253 | 24.411 |
| 300 | 0.816 | 9.35 | 12.04 | 24.99 | 47.32 | 1.489 | 24.743 |
| 350 | 0.815 | 9.43 | 12.14 | 25.12 | 47.62 | 1.726 | 24.975 |
| 400 | 0.815 | 9.48 | 12.20 | 25.20 | 47.82 | 1.965 | 25.151 |
| 450 | 0.815 | 9.52 | 12.25 | 25.26 | 47.95 | 2.204 | 25.295 |
| 500 | 0.815 | 9.54 | 12.28 | 25.30 | 48.05 | 2.444 | 25.419 |
| 600 | 0.815 | 9.58 | 12.33 | 25.35 | 48.17 | 2.925 | 25.629 |
| 700 | 0.815 | 9.60 | 12.35 | 25.39 | 48.25 | 3.407 | 25.813 |
| 800 | 0.815 | 9.61 | 12.37 | 25.41 | 48.30 | 3.890 | 25.982 |
| 900 | 0.815 | 9.62 | 12.38 | 25.42 | 48.33 | 4.373 | 26.143 |
| 1000 | 0.815 | 9.63 | 12.39 | 25.43 | 48.36 | 4.857 | 26.298 |

Under 30 K the mesh is too coarse for the few modes that count.

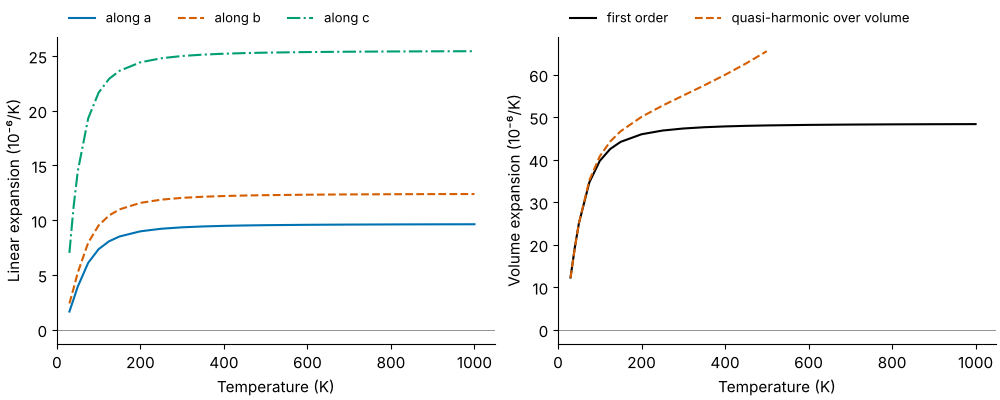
The coefficients of thermal expansion of S1, along the conventional cell's axes to first order (left) and of its volume (right). The quasi-harmonic curve ends where its least free energy leaves the volumes in the fit, or at 1,000 K.

#### The quasi-harmonic approximation over volume

At each of these volumes the cell's shape and the atoms were relaxed in the static potential, and the phonons were calculated again. Energies are in meV per atom, the static one being measured from the static minimum.

| Change (%) | Volume (Å³/atom) | Static energy | Static pressure (GPa) | Lowest mode (THz) | Mean (THz) | Phonons' free energy at 0 K | 300 K | 600 K | 900 K | In the fit |
| --- | --- | --- | --- | --- | --- | --- | --- | --- | --- | --- |
| −3.5 | 27.832 | 2.13 | 0.833 | 0.12 | 3.226 | 20.01 | −59.47 | −227.97 | −436.72 | no |
| −2.0 | 28.265 | 0.50 | 0.384 | 0.12 | 3.180 | 19.73 | −60.75 | −230.49 | −440.48 | no |
| −1.0 | 28.553 | 0.22 | 0.252 | 0.13 | 3.172 | 19.68 | −61.04 | −231.06 | −441.34 | yes |
| 0.0 | 28.842 | 0.00 | 0.000 | 0.13 | 3.148 | 19.53 | −61.57 | −232.09 | −442.88 | yes |
| 1.0 | 29.130 | 0.21 | −0.231 | 0.13 | 3.122 | 19.37 | −62.27 | −233.48 | −444.95 | yes |
| 2.0 | 29.419 | 0.82 | −0.437 | 0.12 | 3.099 | 19.22 | −62.94 | −234.79 | −446.91 | yes |
| 3.5 | 29.851 | 2.36 | −0.698 | 0.12 | 3.068 | 19.03 | −63.84 | −236.56 | −449.56 | yes |
| 5.0 | 30.284 | 2.33 | −0.622 | 0.09 | 3.088 | 19.15 | −63.46 | −235.82 | −448.45 | no |
| 7.0 | 30.861 | 5.05 | −0.883 | 0.08 | 3.058 | 18.97 | −64.27 | −237.41 | −450.84 | no |
| 9.5 | 31.582 | 9.66 | −1.159 | 0.10 | 3.023 | 18.75 | −65.21 | −239.28 | −453.62 | no |

Modes that are imaginary or under 0.1 THz are left out of the sums, and take their entropy with them. So the fit uses the longest run of volumes round the static one in which a real lowest mode keeps a third of its frequency, the share that is left out changes by under 0.05%, the cell relaxed, and the results lie on smooth curves.

The static energy is fitted by a third-order Birch–Murnaghan curve, which gives the calculated pressures within 0.01 GPa, and the phonons' free energy by a parabola, which misses it at 300 K by at most 0.066 meV per atom. Their sum F is least at the equilibrium volume. There B = V·∂²F/∂V², α = (∂s/∂V)/B with s the entropy, and Cp = Cv + T·V·B·α².

| T (K) | Volume (Å³/atom) | B (GPa) | α volume (10⁻⁶/K) | The same to first order | Cp (J/(K mol of atoms)) |
| --- | --- | --- | --- | --- | --- |
| 0 | 28.9433 | 24.0 | 0.0 | 0.0 | 0.000 |
| 50 | 28.9576 | 23.6 | 25.0 | 25.0 | 12.852 |
| 75 | 28.9796 | 23.3 | 35.1 | 34.6 | 17.769 |
| 100 | 29.0075 | 23.0 | 40.8 | 39.7 | 20.418 |
| 125 | 29.0384 | 22.7 | 44.3 | 42.5 | 21.914 |
| 150 | 29.0715 | 22.4 | 46.7 | 44.2 | 22.825 |
| 200 | 29.1419 | 21.8 | 50.1 | 46.0 | 23.828 |
| 250 | 29.2172 | 21.1 | 52.7 | 46.8 | 24.353 |
| 300 | 29.2960 | 20.4 | 55.1 | 47.3 | 24.679 |
| 350 | 29.3784 | 19.7 | 57.5 | 47.6 | 24.911 |
| 400 | 29.4647 | 19.0 | 59.9 | 47.8 | 25.095 |
| 450 | 29.5553 | 18.3 | 62.6 | 48.0 | 25.255 |
| 500 | 29.6500 | 17.6 | 65.5 | 48.0 | 25.405 |

By 600 K the least free energy has left the volumes in the fit, and no value is given.

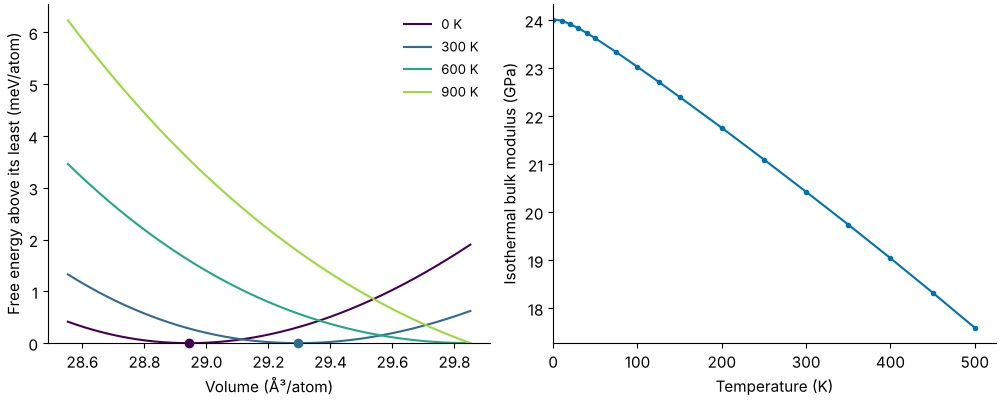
The fitted quasi-harmonic free energy of S1 against volume, each curve measured from its own lowest value, with a dot on each minimum that lies inside the range (left). The bulk modulus is the curvature at the minimum (right).

#### Error bars

The first-order calculation was repeated with a supercell of 648 atoms, a mesh of 8×8×4 and strains of ±1.0%. Its lowest mode is 0.15 THz. At 300 K the two runs give the following.

| Run | α along a (10⁻⁶/K) | along b | along c | α volume | γ = αBV/Cv | Static B (GPa) | Cp (J/(K mol of atoms)) | Entropy (J/(K mol of atoms)) |
| --- | --- | --- | --- | --- | --- | --- | --- | --- |
| Main | 9.35 | 12.04 | 24.99 | 47.32 | 0.82 | 24.15 | 24.74 | 45.36 |
| Repeated | 11.01 | 11.75 | 25.34 | 44.32 | 0.76 | 24.11 | 24.75 | 45.36 |

The fit over volume was repeated without an outer volume.

| Fit | B (GPa) | α volume (10⁻⁶/K) |
| --- | --- | --- |
| All volumes | 20.42 | 55.09 |
| Without the smallest | 23.23 | 50.10 |
| Without the largest | 16.50 | 79.26 |

| Value | Source | Arithmetic | Change |
| --- | --- | --- | --- |
| Volume expansion, first order (10⁻⁶/K) | supercell, mesh and strain | 44.32 − 47.32 | −3.00 |
| Volume expansion, first order (10⁻⁶/K) | the two theories | 55.09 − 47.32 | 7.77 |
| Volume expansion, quasi-harmonic over volume (10⁻⁶/K) | the two theories | 47.32 − 55.09 | −7.77 |
| Volume expansion, quasi-harmonic over volume (10⁻⁶/K) | the fit's range | 79.26 − 55.09 | 24.17 |
| Grüneisen parameter, αBV/Cv | supercell, mesh and strain | 0.76 − 0.82 | −0.06 |
| Grüneisen parameter, αBV/Cv | the two theories | 7.77 × 0.0172, which is BV/Cv in 10⁶ K | 0.13 |
| Cp (J/(K mol of atoms)) | supercell, mesh and strain | 24.75 − 24.74 | 0.01 |
| Cp (J/(K mol of atoms)) | the expansion's bar | 2 × 8.33/47.32 × 0.41, which is Cp − Cv | 0.14 |
| Vibrational entropy (J/(K mol of atoms)) | supercell, mesh and strain | 45.36 − 45.36 | 0.00 |
| Static bulk modulus (GPa) | supercell, mesh and strain | 24.11 − 24.15 | −0.04 |
| Bulk modulus, quasi-harmonic over volume (GPa) | the fit's range | 16.50 − 20.42 | −3.92 |

A value's bar is the root of the sum of the squares of its changes, and at least one in the last place that is printed.

### The polymorph's values

| At 300 K | Value | Error bar | The bar covers |
| --- | --- | --- | --- |
| Volume expansion, first order (10⁻⁶/K) | 47.3 | ±8.3 | supercell, mesh and strain; the two theories |
| Volume expansion, quasi-harmonic over volume (10⁻⁶/K) | 55.1 | ±25.4 | the two theories; the fit's range |
| Grüneisen parameter, αBV/Cv | 0.82 | ±0.14 | supercell, mesh and strain; the two theories |
| Cp (J/(K mol of atoms)) | 24.74 | ±0.14 | supercell, mesh and strain; the expansion's bar |
| Vibrational entropy (J/(K mol of atoms)) | 45.36 | ±0.01 | supercell, mesh and strain |
| Static bulk modulus (GPa) | 24.1 | ±0.1 | supercell, mesh and strain |
| Bulk modulus, quasi-harmonic over volume (GPa) | 20.4 | ±3.9 | the fit's range |
| Cp (J/(g K)) | 0.215 | ±0.001 | supercell, mesh and strain; the expansion's bar |
| Debye temperature of the hot limit, from the mean square frequency (K) | 212 | not calculated | nothing |

The linear expansion of S1 at 300 K, to first order and in 10⁻⁶/K, is:

| Run | Along a | Along b | Along c | Least principal value | Middle | Greatest |
| --- | --- | --- | --- | --- | --- | --- |
| Main | 9.3 | 12.0 | 25.0 | 4.6 | 11.9 | 30.8 |
| Repeated with other settings | 11.0 | 11.8 | 25.3 | −4.1 | 17.7 | 30.7 |

As a test, six supercells were drawn from the harmonic phonons' own distribution of displacements, with zero-point motion. This is the rms force that the harmonic constants miss in them, as a share of the whole, at the first of 100, 300 and 600 K where it passes 40%. The test's supercell is smaller than the phonons', and has harmonic constants of its own. A large share need not shift an element's mean frequency much.

| T (K) | All atoms of S1 | Br | Sm | Au |
| --- | --- | --- | --- | --- |
| 600 | 41% | 40% | 41% | 41% |

No bar covers anharmonicity beyond the quasi-harmonic level or the functional's error. The potential has no spins, so magnetic order, its heat capacity and its coupling to the lattice are left out. In S1 41% of the rms force at 600 K isn't harmonic, so its values at that temperature and above are rough. No separate long-range electric term is added to the phonons, so the splitting of longitudinal from transverse optical modes is missing at Γ and rough near it. Values above room temperature assume that the phase survives. The electrons' heat capacity is left out.

The route over volume fits a parabola to the phonons' free energy and entropy. On the same volumes, other polynomials give:

| T (K) | Fit | Volume expansion (10⁻⁶/K) | Bulk modulus (GPa) |
| --- | --- | --- | --- |
| 400 | Parabola, as above | 59.9 | 19.0 |
| 400 | Cubic | 45.2 | 26.2 |
| 400 | Quartic | 42.6 | 25.8 |

So these quasi-harmonic values hang on the fit's order, which no bar covers. The higher orders also follow the noise more, so they don't replace the parabola's.

## Thermal conductivity of the lattice of polymorph S1

The phonons here are calculated in the learned interatomic potential that was used for the structure search.

Phonons carry heat in two ways. Each mode travels as a particle until it is scattered, which gives κ = Σ c·v·v·τ/V from its heat capacity c, group velocity v and lifetime τ. Where branches lie closer together than their widths, heat also passes between them like a wave. That second part, the coherence, comes from the terms of the Green–Kubo formula that join two different branches at one wave vector, each weighted by a Lorentzian of their difference in frequency with the sum of their widths. It is negligible in simple crystals, but its share grows with temperature, and it can dominate in large or soft cells. Both need the modes' widths, and so the cubic part of the energy.

### Polymorph S1

The structure (36 atoms in the primitive cell) is at rest in the potential, and its harmonic constants come from a supercell of 1440 atoms.

#### How anharmonic it is

Six supercells were drawn at each temperature from the harmonic phonons' own distribution of displacements, with zero-point motion and without modes under 0.3 THz. The measure is the rms of the force that the harmonic constants miss, over the rms of the whole force. The test's supercell is smaller than the phonons', and has harmonic constants of its own. Perturbation theory is taken here to be rough where that passes 0.4.

| T (K) | All atoms | Br | Sm | Au |
| --- | --- | --- | --- | --- |
| 100 | 0.184 | 0.173 | 0.178 | 0.212 |
| 300 | 0.296 | 0.278 | 0.300 | 0.326 |
| 600 | 0.408 | 0.401 | 0.414 | 0.414 |

#### Third-order force constants

Each atom of the primitive cell was moved by ±0.03 Å along each axis, together with each atom within 6.71 Å of it, in a supercell of 144 atoms. That took 58,104 supercells. From the force F on a third atom, Φ = −[F(+,+) − F(+,−) − F(−,+) + F(−,−)]/(4h²), where h is the step. The constants were kept for the 36,426 ordered sets of three atoms, the first in the primitive cell, that all lie within that range of one another. They should not depend on the order of the three, and averaging over the orders changed them by 2.00%. They should also sum to zero over any one atom, since moving the whole crystal costs nothing. The cut-off breaks that rule slightly, and restoring it changed them by 1.23%.

#### Widths

A mode decays into two others, or merges with one, at a rate given by the golden rule, and its width is that rate over 2π. The sum runs over a mesh of 147 wave vectors, of which 74 are distinct, with tetrahedra for the conservation of energy. Natural isotopes add a width that doesn't depend on temperature. Widths here are full widths in THz, and a lifetime is τ = 1/(2π × width). These are the optical modes at Γ. The rule fails for a mode that is wider than its frequency, and overstates the isotopes' width in a flat branch. No separate long-range electric term is added to the phonons, so the splitting of longitudinal from transverse optical modes is missing at Γ and rough near it.

| Mode | THz | Width at 100 K | 300 K | 600 K | From isotopes | Lifetime at 300 K (ps) |
| --- | --- | --- | --- | --- | --- | --- |
| 4 | 0.58 | 0.0256 | 0.0791 | 0.1586 | 0.0000 | 2.01 |
| 5 | 0.69 | 0.0096 | 0.0307 | 0.0618 | 0.0000 | 5.18 |
| 6 | 0.73 | 0.0083 | 0.0272 | 0.0548 | 0.0000 | 5.85 |
| 7 | 0.81 | 0.0055 | 0.0183 | 0.0370 | 0.0000 | 8.69 |
| 8 | 0.87 | 0.0102 | 0.0334 | 0.0674 | 0.0000 | 4.76 |
| 9 | 1.08 | 0.0455 | 0.1412 | 0.2834 | 0.0000 | 1.13 |
| 10 | 1.16 | 0.0238 | 0.0760 | 0.1530 | 0.0001 | 2.09 |
| 11 | 1.28 | 0.0337 | 0.1057 | 0.2122 | 0.0000 | 1.51 |
| 12 | 1.33 | 0.0186 | 0.0609 | 0.1230 | 0.0001 | 2.61 |
| 13 | 1.49 | 0.0094 | 0.0321 | 0.0651 | 0.0006 | 4.87 |
| 14 | 1.51 | 0.0086 | 0.0296 | 0.0600 | 0.0009 | 5.22 |
| 15 | 1.54 | 0.0206 | 0.0670 | 0.1351 | 0.0006 | 2.35 |
| 16 | 1.56 | 0.0351 | 0.1108 | 0.2227 | 0.0006 | 1.43 |
| 17 | 1.62 | 0.0171 | 0.0564 | 0.1140 | 0.0006 | 2.79 |
| 18 | 1.64 | 0.0165 | 0.0561 | 0.1135 | 0.0002 | 2.83 |
| 19 | 1.71 | 0.0283 | 0.0919 | 0.1852 | 0.0001 | 1.73 |
| 20 | 1.76 | 0.0229 | 0.0748 | 0.1508 | 0.0001 | 2.13 |
| 21 | 1.77 | 0.0249 | 0.0808 | 0.1629 | 0.0002 | 1.97 |
| 22 | 1.94 | 0.0348 | 0.1135 | 0.2290 | 0.0004 | 1.40 |
| 23 | 1.96 | 0.0222 | 0.0725 | 0.1463 | 0.0011 | 2.16 |
| 24 | 2.02 | 0.0365 | 0.1194 | 0.2408 | 0.0004 | 1.33 |
| 25 | 2.04 | 0.0292 | 0.0942 | 0.1899 | 0.0003 | 1.68 |
| 26 | 2.10 | 0.0313 | 0.1036 | 0.2093 | 0.0006 | 1.53 |
| 27 | 2.13 | 0.0307 | 0.1024 | 0.2071 | 0.0005 | 1.55 |
| 28 | 2.15 | 0.0265 | 0.0865 | 0.1744 | 0.0002 | 1.84 |
| 29 | 2.23 | 0.0278 | 0.0923 | 0.1865 | 0.0004 | 1.72 |
| 30 | 2.27 | 0.0247 | 0.0832 | 0.1683 | 0.0011 | 1.89 |
| 31 | 2.30 | 0.0296 | 0.0980 | 0.1979 | 0.0004 | 1.62 |
| 32 | 2.37 | 0.0354 | 0.1199 | 0.2429 | 0.0016 | 1.31 |
| 33 | 2.41 | 0.0280 | 0.0935 | 0.1890 | 0.0018 | 1.67 |
| 34 | 2.47 | 0.0271 | 0.0895 | 0.1808 | 0.0015 | 1.75 |
| 35 | 2.49 | 0.0310 | 0.1001 | 0.2018 | 0.0006 | 1.58 |
| 36 | 2.53 | 0.0269 | 0.0881 | 0.1778 | 0.0009 | 1.79 |
| 37 | 2.55 | 0.0231 | 0.0743 | 0.1497 | 0.0011 | 2.11 |
| 38 | 2.60 | 0.0357 | 0.1154 | 0.2325 | 0.0006 | 1.37 |
| 39 | 2.62 | 0.0432 | 0.1358 | 0.2729 | 0.0009 | 1.16 |
| 40 | 2.65 | 0.0242 | 0.0778 | 0.1567 | 0.0012 | 2.02 |
| 41 | 2.71 | 0.0287 | 0.0938 | 0.1893 | 0.0011 | 1.68 |
| 42 | 2.73 | 0.0282 | 0.0899 | 0.1811 | 0.0017 | 1.74 |
| 43 | 2.75 | 0.0353 | 0.1140 | 0.2298 | 0.0010 | 1.38 |
| 44 | 2.77 | 0.0231 | 0.0743 | 0.1496 | 0.0009 | 2.12 |
| 45 | 2.81 | 0.0300 | 0.0949 | 0.1909 | 0.0018 | 1.64 |
| 46 | 2.85 | 0.0257 | 0.0810 | 0.1629 | 0.0011 | 1.94 |
| 47 | 2.93 | 0.0339 | 0.1049 | 0.2106 | 0.0007 | 1.51 |
| 48 | 2.95 | 0.0374 | 0.1163 | 0.2335 | 0.0021 | 1.34 |
| 49 | 3.01 | 0.0251 | 0.0784 | 0.1575 | 0.0011 | 2.00 |
| 50 | 3.04 | 0.0298 | 0.0948 | 0.1907 | 0.0011 | 1.66 |
| 51 | 3.08 | 0.0354 | 0.1071 | 0.2143 | 0.0009 | 1.47 |
| 52 | 3.13 | 0.0257 | 0.0800 | 0.1606 | 0.0017 | 1.95 |
| 53 | 3.15 | 0.0341 | 0.1067 | 0.2143 | 0.0007 | 1.48 |
| 54 | 3.23 | 0.0300 | 0.0927 | 0.1860 | 0.0014 | 1.69 |
| 55 | 3.24 | 0.0342 | 0.1063 | 0.2133 | 0.0015 | 1.48 |
| 56 | 3.25 | 0.0232 | 0.0733 | 0.1474 | 0.0019 | 2.12 |
| 57 | 3.26 | 0.0436 | 0.1338 | 0.2682 | 0.0015 | 1.18 |
| 58 | 3.33 | 0.0340 | 0.1045 | 0.2095 | 0.0010 | 1.51 |
| 59 | 3.36 | 0.0352 | 0.1073 | 0.2149 | 0.0012 | 1.47 |
| 60 | 3.41 | 0.0372 | 0.1135 | 0.2276 | 0.0013 | 1.39 |
| 61 | 3.44 | 0.0453 | 0.1372 | 0.2748 | 0.0009 | 1.15 |
| 62 | 3.45 | 0.0335 | 0.1006 | 0.2013 | 0.0020 | 1.55 |
| 63 | 3.49 | 0.0308 | 0.0927 | 0.1856 | 0.0012 | 1.69 |
| 64 | 3.49 | 0.0367 | 0.1121 | 0.2247 | 0.0006 | 1.41 |
| 65 | 3.52 | 0.0301 | 0.0904 | 0.1809 | 0.0014 | 1.73 |
| 66 | 3.57 | 0.0374 | 0.1118 | 0.2235 | 0.0013 | 1.41 |
| 67 | 3.60 | 0.0340 | 0.1017 | 0.2034 | 0.0006 | 1.56 |
| 68 | 3.64 | 0.0447 | 0.1335 | 0.2669 | 0.0006 | 1.19 |
| 69 | 3.66 | 0.0414 | 0.1235 | 0.2469 | 0.0018 | 1.27 |
| 70 | 3.73 | 0.0288 | 0.0857 | 0.1712 | 0.0022 | 1.81 |
| 71 | 3.75 | 0.0301 | 0.0894 | 0.1786 | 0.0023 | 1.74 |
| 72 | 3.77 | 0.0419 | 0.1232 | 0.2460 | 0.0016 | 1.28 |
| 73 | 3.82 | 0.0396 | 0.1176 | 0.2351 | 0.0026 | 1.32 |
| 74 | 3.86 | 0.0336 | 0.0996 | 0.1989 | 0.0031 | 1.55 |
| 75 | 3.87 | 0.0344 | 0.1011 | 0.2019 | 0.0051 | 1.50 |
| 76 | 3.92 | 0.0407 | 0.1194 | 0.2382 | 0.0035 | 1.30 |
| 77 | 3.93 | 0.0401 | 0.1167 | 0.2327 | 0.0023 | 1.34 |
| 78 | 3.94 | 0.0338 | 0.0999 | 0.1995 | 0.0038 | 1.53 |
| 79 | 3.98 | 0.0263 | 0.0792 | 0.1586 | 0.0011 | 1.98 |
| 80 | 4.00 | 0.0553 | 0.1602 | 0.3193 | 0.0014 | 0.985 |
| 81 | 4.03 | 0.0864 | 0.2559 | 0.5113 | 0.0013 | 0.619 |
| 82 | 4.11 | 0.0275 | 0.0817 | 0.1632 | 0.0019 | 1.90 |
| 83 | 4.15 | 0.0576 | 0.1668 | 0.3325 | 0.0010 | 0.948 |
| 84 | 4.23 | 0.0749 | 0.2182 | 0.4351 | 0.0014 | 0.725 |
| 85 | 4.28 | 0.0354 | 0.1017 | 0.2026 | 0.0023 | 1.53 |
| 86 | 4.32 | 0.0560 | 0.1600 | 0.3186 | 0.0017 | 0.984 |
| 87 | 4.42 | 0.0524 | 0.1486 | 0.2956 | 0.0026 | 1.05 |
| 88 | 4.45 | 0.0779 | 0.2225 | 0.4429 | 0.0022 | 0.708 |
| 89 | 4.51 | 0.0540 | 0.1530 | 0.3044 | 0.0034 | 1.02 |
| 90 | 4.52 | 0.0683 | 0.1929 | 0.3835 | 0.0035 | 0.810 |
| 91 | 4.60 | 0.0882 | 0.2493 | 0.4957 | 0.0043 | 0.628 |
| 92 | 4.69 | 0.0441 | 0.1243 | 0.2472 | 0.0022 | 1.26 |
| 93 | 4.75 | 0.0584 | 0.1642 | 0.3263 | 0.0032 | 0.951 |
| 94 | 4.82 | 0.0606 | 0.1688 | 0.3351 | 0.0048 | 0.917 |
| 95 | 4.84 | 0.0770 | 0.2150 | 0.4269 | 0.0078 | 0.715 |
| 96 | 4.90 | 0.0623 | 0.1721 | 0.3414 | 0.0065 | 0.891 |
| 97 | 4.99 | 0.1044 | 0.2908 | 0.5773 | 0.0025 | 0.543 |
| 98 | 5.06 | 0.0834 | 0.2326 | 0.4618 | 0.0036 | 0.674 |
| 99 | 5.11 | 0.0718 | 0.1976 | 0.3918 | 0.0035 | 0.791 |
| 100 | 5.12 | 0.0630 | 0.1745 | 0.3462 | 0.0077 | 0.873 |
| 101 | 5.14 | 0.0829 | 0.2268 | 0.4493 | 0.0095 | 0.674 |
| 102 | 5.19 | 0.0469 | 0.1288 | 0.2554 | 0.0091 | 1.15 |
| 103 | 5.20 | 0.0466 | 0.1286 | 0.2551 | 0.0076 | 1.17 |
| 104 | 5.30 | 0.0432 | 0.1178 | 0.2333 | 0.0058 | 1.29 |
| 105 | 5.36 | 0.0620 | 0.1693 | 0.3353 | 0.0122 | 0.877 |
| 106 | 5.38 | 0.0612 | 0.1669 | 0.3306 | 0.0034 | 0.935 |
| 107 | 5.42 | 0.0564 | 0.1543 | 0.3056 | 0.0033 | 1.01 |
| 108 | 5.84 | 0.0498 | 0.1341 | 0.2653 | 0.0000 | 1.19 |

Over the whole mesh at 300 K, with the branches numbered by frequency and the means weighted by heat capacity:

| Branch | Mean THz | Heat capacity (kJ/(m³ K)) | Mean speed (km/s) | Mean width (THz) | Particle conductivity (mW/(m K)) |
| --- | --- | --- | --- | --- | --- |
| 1 | 0.47 | 13.2 | 0.512 | 0.0345 | 27.8 |
| 2 | 0.54 | 13.2 | 0.548 | 0.0389 | 32.4 |
| 3 | 0.63 | 13.2 | 0.495 | 0.0373 | 12.8 |
| 4 | 0.71 | 13.3 | 0.535 | 0.0349 | 10.3 |
| 5 | 0.79 | 13.3 | 0.600 | 0.0322 | 11.9 |
| 6 | 0.88 | 13.3 | 0.654 | 0.0345 | 14.0 |
| 7 | 0.96 | 13.3 | 0.610 | 0.0433 | 10.5 |
| 8 | 1.07 | 13.3 | 0.540 | 0.0820 | 4.3 |
| 9 | 1.15 | 13.3 | 0.560 | 0.0802 | 4.8 |
| 10 | 1.22 | 13.3 | 0.737 | 0.0664 | 11.5 |
| 11 | 1.32 | 13.2 | 0.433 | 0.0744 | 2.5 |
| 12 | 1.38 | 13.2 | 0.442 | 0.0644 | 3.1 |
| 13 | 1.44 | 13.2 | 0.396 | 0.0611 | 2.6 |
| 14 | 1.50 | 13.2 | 0.307 | 0.0605 | 1.4 |
| 15 | 1.54 | 13.2 | 0.370 | 0.0590 | 2.1 |
| 16 | 1.59 | 13.2 | 0.310 | 0.0670 | 1.5 |
| 17 | 1.64 | 13.2 | 0.254 | 0.0679 | 0.9 |
| 18 | 1.68 | 13.2 | 0.268 | 0.0641 | 1.0 |
| 19 | 1.72 | 13.2 | 0.308 | 0.0681 | 1.5 |
| 20 | 1.77 | 13.2 | 0.318 | 0.0768 | 1.6 |
| 21 | 1.84 | 13.2 | 0.347 | 0.0845 | 1.3 |
| 22 | 1.92 | 13.2 | 0.307 | 0.0964 | 0.9 |
| 23 | 1.97 | 13.2 | 0.206 | 0.0970 | 0.4 |
| 24 | 2.01 | 13.2 | 0.239 | 0.0971 | 0.5 |
| 25 | 2.06 | 13.2 | 0.228 | 0.1008 | 0.5 |
| 26 | 2.11 | 13.2 | 0.237 | 0.1073 | 0.5 |
| 27 | 2.15 | 13.2 | 0.206 | 0.1004 | 0.4 |
| 28 | 2.20 | 13.2 | 0.271 | 0.0951 | 0.7 |
| 29 | 2.24 | 13.2 | 0.260 | 0.0938 | 0.7 |
| 30 | 2.28 | 13.2 | 0.215 | 0.0927 | 0.5 |
| 31 | 2.33 | 13.1 | 0.236 | 0.0992 | 0.5 |
| 32 | 2.36 | 13.1 | 0.241 | 0.0973 | 0.5 |
| 33 | 2.40 | 13.1 | 0.176 | 0.1000 | 0.3 |
| 34 | 2.43 | 13.1 | 0.207 | 0.0909 | 0.4 |
| 35 | 2.46 | 13.1 | 0.180 | 0.0909 | 0.3 |
| 36 | 2.48 | 13.1 | 0.230 | 0.0904 | 0.6 |
| 37 | 2.52 | 13.1 | 0.235 | 0.0904 | 0.5 |
| 38 | 2.55 | 13.1 | 0.259 | 0.0932 | 0.6 |
| 39 | 2.58 | 13.1 | 0.257 | 0.1016 | 0.6 |
| 40 | 2.62 | 13.1 | 0.235 | 0.0951 | 0.6 |
| 41 | 2.65 | 13.1 | 0.260 | 0.0930 | 0.6 |
| 42 | 2.69 | 13.1 | 0.217 | 0.0998 | 0.4 |
| 43 | 2.73 | 13.1 | 0.207 | 0.0893 | 0.4 |
| 44 | 2.76 | 13.1 | 0.193 | 0.0909 | 0.4 |
| 45 | 2.81 | 13.1 | 0.208 | 0.0961 | 0.5 |
| 46 | 2.85 | 13.1 | 0.210 | 0.0952 | 0.4 |
| 47 | 2.88 | 13.1 | 0.161 | 0.0920 | 0.3 |
| 48 | 2.93 | 13.1 | 0.193 | 0.1038 | 0.3 |
| 49 | 2.97 | 13.0 | 0.214 | 0.1008 | 0.4 |
| 50 | 3.01 | 13.0 | 0.205 | 0.0990 | 0.4 |
| 51 | 3.07 | 13.0 | 0.196 | 0.1086 | 0.3 |
| 52 | 3.12 | 13.0 | 0.177 | 0.1155 | 0.2 |
| 53 | 3.16 | 13.0 | 0.163 | 0.1000 | 0.3 |
| 54 | 3.20 | 13.0 | 0.182 | 0.1073 | 0.3 |
| 55 | 3.24 | 13.0 | 0.201 | 0.1037 | 0.3 |
| 56 | 3.27 | 13.0 | 0.206 | 0.0993 | 0.4 |
| 57 | 3.30 | 13.0 | 0.195 | 0.1016 | 0.3 |
| 58 | 3.34 | 13.0 | 0.214 | 0.1001 | 0.4 |
| 59 | 3.37 | 13.0 | 0.225 | 0.1049 | 0.4 |
| 60 | 3.40 | 13.0 | 0.194 | 0.1047 | 0.3 |
| 61 | 3.43 | 13.0 | 0.252 | 0.1009 | 0.5 |
| 62 | 3.46 | 13.0 | 0.195 | 0.1018 | 0.3 |
| 63 | 3.50 | 13.0 | 0.161 | 0.1097 | 0.2 |
| 64 | 3.53 | 13.0 | 0.168 | 0.1145 | 0.2 |
| 65 | 3.56 | 12.9 | 0.212 | 0.1139 | 0.3 |
| 66 | 3.59 | 12.9 | 0.187 | 0.1193 | 0.3 |
| 67 | 3.62 | 12.9 | 0.193 | 0.1164 | 0.3 |
| 68 | 3.66 | 12.9 | 0.154 | 0.1228 | 0.2 |
| 69 | 3.70 | 12.9 | 0.129 | 0.1213 | 0.1 |
| 70 | 3.73 | 12.9 | 0.126 | 0.1244 | 0.1 |
| 71 | 3.76 | 12.9 | 0.146 | 0.1174 | 0.2 |
| 72 | 3.79 | 12.9 | 0.163 | 0.1154 | 0.2 |
| 73 | 3.83 | 12.9 | 0.129 | 0.1121 | 0.1 |
| 74 | 3.85 | 12.9 | 0.123 | 0.1138 | 0.1 |
| 75 | 3.88 | 12.9 | 0.114 | 0.1163 | 0.1 |
| 76 | 3.90 | 12.9 | 0.106 | 0.1168 | 0.1 |
| 77 | 3.92 | 12.9 | 0.135 | 0.1233 | 0.1 |
| 78 | 3.94 | 12.9 | 0.113 | 0.1281 | 0.1 |
| 79 | 3.97 | 12.9 | 0.137 | 0.1229 | 0.1 |
| 80 | 4.02 | 12.8 | 0.196 | 0.1637 | 0.2 |
| 81 | 4.08 | 12.8 | 0.247 | 0.1804 | 0.3 |
| 82 | 4.13 | 12.8 | 0.243 | 0.1632 | 0.3 |
| 83 | 4.19 | 12.8 | 0.248 | 0.1871 | 0.3 |
| 84 | 4.27 | 12.8 | 0.284 | 0.1772 | 0.4 |
| 85 | 4.33 | 12.8 | 0.361 | 0.1720 | 0.7 |
| 86 | 4.39 | 12.8 | 0.353 | 0.1615 | 0.7 |
| 87 | 4.45 | 12.7 | 0.336 | 0.1659 | 0.6 |
| 88 | 4.49 | 12.7 | 0.282 | 0.1574 | 0.4 |
| 89 | 4.54 | 12.7 | 0.247 | 0.1723 | 0.3 |
| 90 | 4.59 | 12.7 | 0.287 | 0.1636 | 0.4 |
| 91 | 4.63 | 12.7 | 0.263 | 0.1689 | 0.4 |
| 92 | 4.70 | 12.7 | 0.298 | 0.1524 | 0.5 |
| 93 | 4.76 | 12.7 | 0.205 | 0.1676 | 0.2 |
| 94 | 4.80 | 12.7 | 0.169 | 0.1783 | 0.1 |
| 95 | 4.83 | 12.7 | 0.168 | 0.1849 | 0.2 |
| 96 | 4.88 | 12.6 | 0.184 | 0.2086 | 0.1 |
| 97 | 4.93 | 12.6 | 0.156 | 0.2100 | 0.1 |
| 98 | 4.99 | 12.6 | 0.201 | 0.2546 | 0.1 |
| 99 | 5.03 | 12.6 | 0.181 | 0.2232 | 0.1 |
| 100 | 5.07 | 12.6 | 0.214 | 0.2046 | 0.2 |
| 101 | 5.10 | 12.6 | 0.192 | 0.1938 | 0.2 |
| 102 | 5.15 | 12.6 | 0.253 | 0.1968 | 0.3 |
| 103 | 5.22 | 12.6 | 0.326 | 0.1550 | 0.6 |
| 104 | 5.30 | 12.5 | 0.378 | 0.1547 | 0.8 |
| 105 | 5.36 | 12.5 | 0.367 | 0.1649 | 0.7 |
| 106 | 5.44 | 12.5 | 0.411 | 0.1637 | 0.8 |
| 107 | 5.56 | 12.5 | 0.459 | 0.1611 | 1.1 |
| 108 | 5.83 | 12.4 | 0.236 | 0.1416 | 0.3 |

The heat capacity comes to 1.40 MJ/(m³ K), and the last column to 0.193 W/(m K). The mean mode moves at 0.27 km/s and has a width of 0.11 THz, against a mean spacing between branches of 5.92/108 = 0.055 THz. Weighted by the particle conductivity, the median speed is 0.92 km/s, the median lifetime 5.3 ps and the median mean free path 5.2 nm.

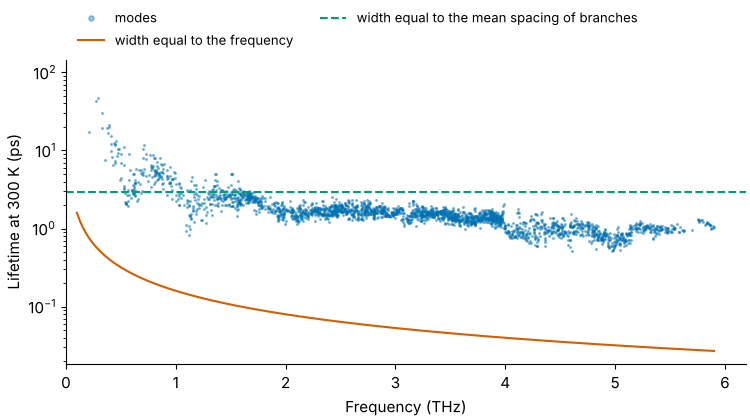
The lifetimes at 300 K of 2,500 modes of S1, picked at random from the mesh's distinct wave vectors. Modes below the dashed line overlap their neighbours, as do some above it where branches crowd. Below the solid line a mode would hardly oscillate, and none of those drawn lies there.

#### The conductivity

Conductivities are in W/(m K). x, y and z are the Cartesian axes in which the conventional cell's unit vectors are a = (1.000, 0.002, 0.009), b = (−0.273, 0.962, 0.001), c = (−0.172, −0.164, 0.971).

| T (K) | xx | yy | zz | yz | xz | xy | Mean as particles | Mean between branches | Mean in total | Width ÷ frequency, capped at 100%, mean by heat capacity |
| --- | --- | --- | --- | --- | --- | --- | --- | --- | --- | --- |
| 50 | 0.852 | 2.058 | 1.174 | 0.019 | −0.194 | −0.475 | 1.293 | 0.068 | 1.361 | 0.6% |
| 100 | 0.455 | 1.123 | 0.647 | 0.001 | −0.113 | −0.242 | 0.590 | 0.152 | 0.742 | 1.3% |
| 150 | 0.351 | 0.859 | 0.520 | −0.005 | −0.094 | −0.178 | 0.388 | 0.189 | 0.577 | 1.9% |
| 200 | 0.302 | 0.728 | 0.462 | −0.007 | −0.084 | −0.146 | 0.290 | 0.208 | 0.497 | 2.6% |
| 300 | 0.254 | 0.593 | 0.407 | −0.010 | −0.075 | −0.113 | 0.193 | 0.225 | 0.418 | 3.8% |
| 400 | 0.231 | 0.522 | 0.379 | −0.011 | −0.070 | −0.095 | 0.144 | 0.232 | 0.377 | 5.1% |
| 500 | 0.217 | 0.476 | 0.361 | −0.012 | −0.066 | −0.084 | 0.116 | 0.236 | 0.351 | 6.4% |
| 600 | 0.209 | 0.444 | 0.347 | −0.012 | −0.063 | −0.075 | 0.096 | 0.237 | 0.333 | 7.7% |
| 750 | 0.202 | 0.410 | 0.332 | −0.012 | −0.060 | −0.066 | 0.077 | 0.237 | 0.315 | 9.6% |
| 900 | 0.198 | 0.385 | 0.320 | −0.012 | −0.056 | −0.059 | 0.064 | 0.237 | 0.301 | 11.5% |

At 300 K the principal values are 0.193, 0.432 and 0.628, and the terms between branches give 54% of the mean. From 300 to 600 K the mean goes as T to the power −0.33, where particles with a classical heat capacity would give −1. The value at 50 K hangs on few modes, and is the least sure.

With the heat capacity C, the mean conductivity gives the diffusivity κ/C, which sets how fast a change of temperature spreads, and the effusivity √(κC), which sets how much heat a surface takes up.

| T (K) | κ (W/(m K)) | C (MJ/(m³ K)) | Diffusivity (mm²/s) | Effusivity (W √s/(m² K)) |
| --- | --- | --- | --- | --- |
| 100 | 0.742 | 1.17 | 0.635 | 930 |
| 300 | 0.418 | 1.40 | 0.298 | 770 |
| 600 | 0.333 | 1.43 | 0.234 | 690 |

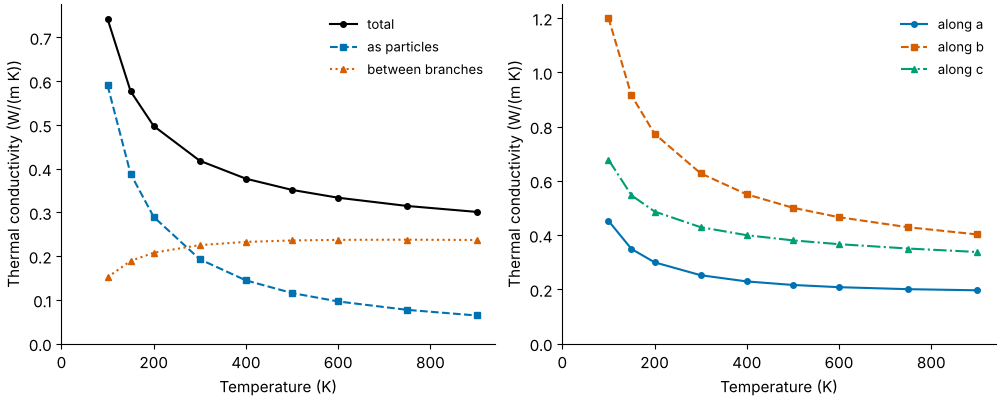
The lattice's thermal conductivity of S1, from the first run (on a mesh, with Lorentzian lines), as the mean over directions with its two parts (left), and in total along the conventional cell's axes (right).

#### Which phonons carry it

| Frequency (THz) | Particle conductivity at 300 K (mW/(m K)) |
| --- | --- |
| 0.00 to 0.30 | 24.5 |
| 0.30 to 0.59 | 44.1 |
| 0.59 to 0.89 | 41.4 |
| 0.89 to 1.18 | 20.3 |
| 1.18 to 1.48 | 18.4 |
| 1.48 to 1.78 | 8.8 |
| 1.78 to 2.07 | 4.6 |
| 2.07 to 2.37 | 3.9 |
| 2.37 to 2.66 | 4.6 |
| 2.66 to 2.96 | 2.9 |
| 2.96 to 3.26 | 2.1 |
| 3.26 to 3.55 | 3.3 |
| 3.55 to 3.85 | 1.6 |
| 3.85 to 4.15 | 1.4 |
| 4.15 to 4.44 | 2.2 |
| 4.44 to 4.74 | 2.4 |
| 4.74 to 5.03 | 1.1 |
| 5.03 to 5.33 | 2.0 |
| 5.33 to 5.63 | 2.5 |
| 5.63 to 5.92 | 0.5 |

| Mean free path up to (nm) | Share of the particle conductivity |
| --- | --- |
| 0.24 | 2.0% |
| 0.48 | 9.1% |
| 0.96 | 19.0% |
| 1.9 | 28.9% |
| 3.9 | 42.5% |
| 7.7 | 59.0% |
| 15 | 72.5% |
| 31 | 84.1% |
| 62 | 94.4% |

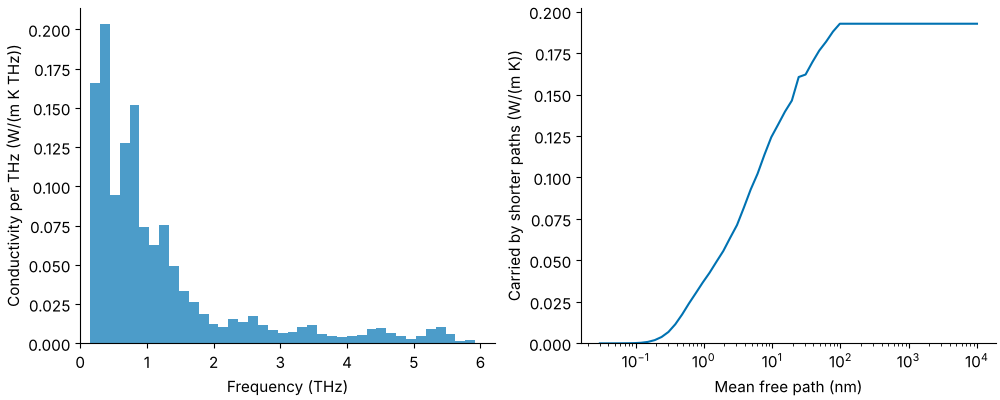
Which phonons of S1 carry the particle part of the conductivity at 300 K, by frequency (left) and accumulated over mean free path (right). Half of it comes from under 0.8 THz, and half from paths shorter than 5.2 nm.

Walls a distance L apart add a rate of about v/L to each mode. This is the mean conductivity with them, taking the terms between branches as unchanged, beside that of an isotopically pure crystal.

| T (K) | Large crystal | L = 10 nm | L = 30 nm | L = 100 nm | L = 1,000 nm | No isotopes |
| --- | --- | --- | --- | --- | --- | --- |
| 100 | 0.742 | 0.386 | 0.494 | 0.602 | 0.716 | 0.747 |
| 300 | 0.418 | 0.343 | 0.374 | 0.398 | 0.415 | 0.419 |
| 600 | 0.333 | 0.306 | 0.319 | 0.328 | 0.333 | 0.334 |

#### Convergence

At 300 K, as means over directions in W/(m K):

| Run | Wave vectors | Range of the constants (Å) | As particles | Between branches | Total |
| --- | --- | --- | --- | --- | --- |
| Main | 147 | 6.71 | 0.193 | 0.225 | 0.418 |
| Coarser mesh | 60 | 6.71 | 0.147 | 0.224 | 0.370 |
| Coarser mesh and shorter range | 60 | 5.50 | 0.150 | 0.223 | 0.373 |

The runs' differences give an error bar on the mean at 300 K. Where the finer mesh gives more, what a mesh misses is taken to go as its spacing.

| Source | Arithmetic | Change (W/(m K)) |
| --- | --- | --- |
| Mesh, carried on to an endless one | (0.418 − 0.370)/(∛(147/60) − 1) | 0.138 |
| Range of the constants | 0.373 − 0.370 | 0.003 |

The root of the sum of their squares is 0.138 W/(m K).

A finite mesh misses the longest sound waves, and relaxation times treat collisions that keep the crystal momentum as if they resisted the flow. Both tend to make the value too low, and leaving out four-phonon scattering and defects makes it too high.

### The polymorph's values

At 300 K the mean is 0.42 ± 0.14 W/(m K). That bar is the mean's alone, and covers the mesh and the range of the third-order constants, but those constants weren't tested against DFT for S1. It doesn't cover the harmonic supercell's size, four-phonon scattering, the shift of frequencies with temperature or defects, which may matter more.

At 300 K S1 conducts 0.252, 0.627 and 0.429 W/(m K) along its conventional axes a, b and c. Half of its particle part comes from mean free paths under 5.2 nm, and grains of 30 nm would bring the mean down to 0.374 W/(m K).

In S1 a coarser mesh changes the value at 300 K by −11%, so it isn't converged to better than that. This is the lattice's part alone. If it is a metal, as in the DFT that relaxed it, the electrons carry heat too and scatter the phonons, and both are left out. The potential has no spins, so magnetic order, its heat capacity and its coupling to the lattice are left out. In S1 41% of the rms force at 600 K isn't harmonic, so its values at that temperature and above are rough. No separate long-range electric term is added to the phonons, so the splitting of longitudinal from transverse optical modes is missing at Γ and rough near it. The values are for a perfect crystal, and assume that the phase survives at each temperature.



Further known sources of error: the mesh of k-points or wave vectors.

## Inelastic neutron scattering of polymorph S1

The phonons here are calculated in the learned interatomic potential that was used for the structure search.

A neutron that creates a phonon loses that phonon's energy, so the scattering at each momentum transfer Q maps the spectrum. For one mode of angular frequency ω and eigenvector e, the strength is |Σ b·exp(−Q·U·Q/2)·(Q·e)/√m|²·(n + 1)·ħ/(2ω). Σ runs over the primitive cell's N atoms, b is the natural element's coherent scattering length in pymatgen's table, U the atom's mean square displacement, m its mass and n the mode's occupation. The dynamical matrix is taken at Q with the atoms' positions in its phases, so e already holds the phase factor through which the atoms interfere. S(Q, E) is the sum of the strengths in an energy bin, averaged over the directions of Q, and divided by N and by the bin's width. Modes under 0.1 THz are left out.

### Polymorph S1

The phonons are the learned potential's, from a supercell of 1440 atoms. In each of 40 shells of Q, 0.25 1/Å thick, 100 vectors were drawn at random. The table gives S(Q, E) in thousandths of fm² per meV and atom, averaged over ranges of Q in 1/Å. Empty rows are skipped. Below the optical modes the scattering comes from few of the vectors, and is the least sure. Warming fills the low modes, but its thermal factor also weakens every one-phonon line, so the warm spectrum can lie under the cold one at high energies.

| Energy (meV) | 20 K, Q 0 to 2 | 20 K, Q 2 to 4 | 20 K, Q 4 to 6 | 20 K, Q 6 to 8 | 20 K, Q 8 to 10 | 300 K, Q 2 to 10 |
| --- | --- | --- | --- | --- | --- | --- |
| 0.0 to 0.6 | 0.1 | 2.7 | 67.4 | 72.6 | 51.4 | 295.6 |
| 0.6 to 1.3 | 4.6 | 26.7 | 54.4 | 118.8 | 148.9 | 456.2 |
| 1.3 to 1.9 | 5.4 | 39.0 | 107.9 | 226.0 | 245.9 | 667.9 |
| 1.9 to 2.5 | 8.3 | 107.3 | 246.6 | 441.6 | 684.3 | 1077.2 |
| 2.5 to 3.2 | 6.7 | 73.1 | 173.2 | 312.5 | 477.9 | 767.0 |
| 3.2 to 3.8 | 4.7 | 48.9 | 125.7 | 249.3 | 337.2 | 564.5 |
| 3.8 to 4.5 | 3.9 | 40.3 | 103.2 | 179.4 | 256.0 | 392.8 |
| 4.5 to 5.1 | 4.1 | 38.7 | 98.1 | 169.8 | 244.0 | 342.1 |
| 5.1 to 5.7 | 3.0 | 35.0 | 82.3 | 142.9 | 218.5 | 270.5 |
| 5.7 to 6.4 | 3.9 | 40.9 | 98.5 | 186.2 | 280.5 | 315.2 |
| 6.4 to 7.0 | 4.3 | 44.8 | 104.3 | 191.7 | 305.9 | 317.0 |
| 7.0 to 7.6 | 2.9 | 32.4 | 85.3 | 150.1 | 230.3 | 232.1 |
| 7.6 to 8.3 | 3.5 | 34.3 | 83.9 | 156.1 | 239.3 | 216.3 |
| 8.3 to 8.9 | 4.0 | 41.3 | 107.6 | 193.0 | 310.8 | 258.4 |
| 8.9 to 9.6 | 4.9 | 43.2 | 112.4 | 206.8 | 299.4 | 249.0 |
| 9.6 to 10.2 | 7.0 | 57.5 | 154.7 | 281.5 | 420.2 | 318.2 |
| 10.2 to 10.8 | 6.4 | 51.7 | 127.2 | 251.4 | 358.6 | 263.5 |
| 10.8 to 11.5 | 6.3 | 47.0 | 127.8 | 246.2 | 346.5 | 245.6 |
| 11.5 to 12.1 | 5.5 | 39.5 | 109.0 | 197.8 | 295.9 | 197.6 |
| 12.1 to 12.7 | 4.7 | 32.9 | 86.5 | 156.8 | 233.4 | 153.9 |
| 12.7 to 13.4 | 5.2 | 35.1 | 90.2 | 167.8 | 257.0 | 157.3 |
| 13.4 to 14.0 | 7.5 | 43.9 | 121.3 | 213.1 | 346.6 | 199.9 |
| 14.0 to 14.6 | 6.9 | 43.4 | 114.0 | 214.2 | 324.1 | 187.2 |
| 14.6 to 15.3 | 5.9 | 37.7 | 99.2 | 173.3 | 275.8 | 153.1 |
| 15.3 to 15.9 | 7.0 | 40.9 | 109.0 | 188.2 | 312.1 | 161.8 |
| 15.9 to 16.6 | 8.5 | 49.8 | 129.0 | 229.7 | 371.9 | 187.9 |
| 16.6 to 17.2 | 3.2 | 19.4 | 52.1 | 89.9 | 139.0 | 73.5 |
| 17.2 to 17.8 | 2.4 | 15.0 | 39.2 | 70.6 | 108.8 | 55.8 |
| 17.8 to 18.5 | 2.5 | 14.4 | 39.8 | 70.1 | 99.9 | 53.1 |
| 18.5 to 19.1 | 3.3 | 19.2 | 51.1 | 95.0 | 145.2 | 71.0 |
| 19.1 to 19.7 | 2.6 | 14.4 | 36.0 | 68.5 | 104.4 | 49.8 |
| 19.7 to 20.4 | 3.7 | 20.6 | 52.6 | 99.0 | 147.7 | 70.9 |
| 20.4 to 21.0 | 3.6 | 19.0 | 50.8 | 96.8 | 140.8 | 66.7 |
| 21.0 to 21.6 | 2.4 | 13.7 | 36.7 | 67.3 | 95.8 | 45.0 |
| 21.6 to 22.3 | 1.3 | 7.5 | 20.7 | 38.9 | 57.5 | 24.8 |
| 22.3 to 22.9 | 1.1 | 5.5 | 14.1 | 26.1 | 39.0 | 16.9 |
| 22.9 to 23.6 | 0.4 | 2.0 | 4.9 | 10.6 | 15.5 | 6.5 |
| 23.6 to 24.2 | 0.6 | 2.0 | 4.7 | 11.7 | 16.8 | 6.5 |
| 24.2 to 24.8 | 0.4 | 1.2 | 3.3 | 6.1 | 10.1 | 3.8 |

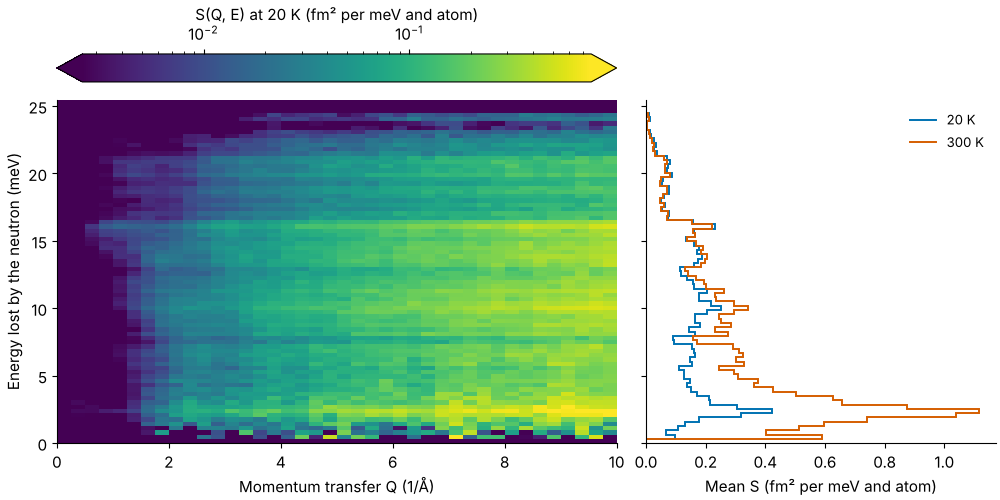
The coherent one-phonon scattering by a powder of S1 at 20 K (left, on a logarithmic scale), and its mean over Q from 2 to 10 1/Å at two temperatures (right). The speckle comes from sampling 100 vectors in each shell of Q.

These are the peaks of the mean spectrum at 20 K. A peak is a bin, 0.32 meV wide, that stands over three combined standard errors above the dip between it and any higher one. The search starts after the first bin that lies wholly above 0.1 THz, and at most the ten highest are listed.

| Energy (meV) | THz | S (fm² per meV and atom) | Standard error of S over ten batches of directions |
| --- | --- | --- | --- |
| 2.4 | 0.58 | 0.4225 | ±0.0044 |
| 6.5 | 1.58 | 0.1639 | ±0.0036 |
| 8.1 | 1.96 | 0.1649 | ±0.0037 |
| 8.8 | 2.12 | 0.1817 | ±0.0039 |
| 10.0 | 2.42 | 0.2511 | ±0.0037 |
| 11.3 | 2.73 | 0.2057 | ±0.0029 |
| 13.8 | 3.35 | 0.1879 | ±0.0034 |
| 16.1 | 3.89 | 0.2311 | ±0.0053 |
| 19.9 | 4.81 | 0.0888 | ±0.0024 |
| 20.9 | 5.04 | 0.0809 | ±0.0014 |

### Limits

As a test, six supercells were drawn from the harmonic phonons' own distribution of displacements, with zero-point motion. This is the rms force that the harmonic constants miss in them, as a share of the whole, at the first of 100, 300 and 600 K where it passes 40%. The test's supercell is smaller than the phonons', and has harmonic constants of its own. A large share need not shift an element's mean frequency much.

| T (K) | All atoms of S1 | Br | Sm | Au |
| --- | --- | --- | --- | --- |
| 600 | 41% | 40% | 41% | 41% |

The bars cover the sampling alone. Incoherent scattering, absorption, scattering by several phonons and the modes' widths are left out, as is which Q and E an instrument can reach. In S1 41% of the rms force at 600 K isn't harmonic, so its values at that temperature and above are rough. No separate long-range electric term is added to the phonons, so the splitting of longitudinal from transverse optical modes is missing at Γ and rough near it. Neutrons are strongly absorbed by natural Sm, and that absorption is left out. The potential has no spins, and magnetic scattering is left out. The scattering length of Sm is complex and depends on energy, and one real number is used for it.

## Powder patterns and thermal motion of polymorph S1

DFT here is VASP in r²SCAN+rVV10.

The phonons here are calculated in the learned interatomic potential that was used for the structure search.

A powder pattern is how a laboratory would recognise the phase. The lines' places follow from the cell by Bragg's law, λ = 2d sin θ, and their strengths from the structure factor F = Σ f·exp(−2π² g·U·g)·exp(2πi g·r), summed over the atoms. Here g is the reciprocal vector of length 1/d, r an atom's place, U its tensor of mean square displacements, and f its scattering strength. For X-rays f starts at the atomic number and falls with sin θ/λ, and for neutrons it's a fixed length, which doesn't grow with the atomic number. Both come from standard tables for neutral, natural atoms. The wavelength is set to λ = 1.5406 Å (copper Kα₁) throughout.

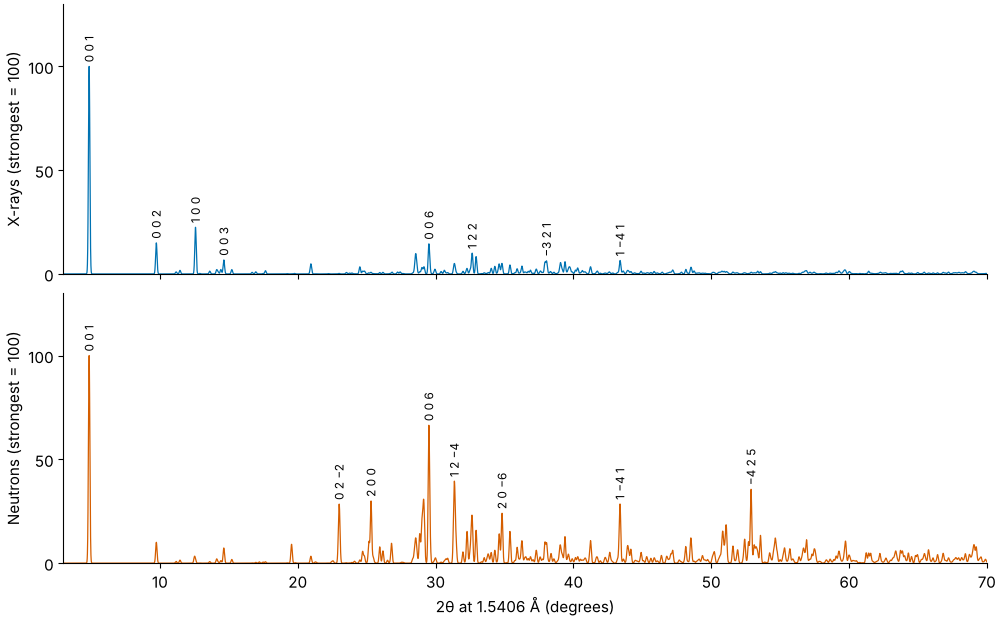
The calculated powder pattern of S1, for X-rays (top) and neutrons (bottom). Lines are given a full width of 0.12°, and some strong peaks are labelled, in the conventional cell of S1, by the reflection that adds the most at their top.

### Polymorph S1

DFT's static cell, in P1, has a = 7.455, b = 8.303 and c = 18.513 Å, with α = 95.9°, β = 100.2° and γ = 105.9°. The thermal strain comes from the learned potential's phonons in twelve strained cells. To first order it is the elastic compliance times Σ E·γ/V, where E is a mode's energy with its zero-point part, γ its Grüneisen tensor and V the volume. At 300 K that gives 0.30%, 0.38% and 0.78% along a, b and c. The cell then has a = 7.477, b = 8.335 and c = 18.657 Å, with α = 96.0°, β = 99.9° and γ = 106.0°, which is 1.5% larger in volume. The fractional coordinates are left as DFT's.

#### Thermal motion

An atom of mass m has U = Σ E·e·e*/(m·ω²), averaged over the mesh's wave vectors and summed over the branches, where E is a mode's energy with its zero-point part and e the atom's part of its eigenvector. These come from the learned potential's harmonic phonons, on a mesh of 10×10×4. A finite mesh misses a little of the longest waves' motion. At 300 K the distinct sites have the following, in Å², with B = 8π²U for the mean.

| Element and Wyckoff letter | x | y | z | Least U | Middle | Greatest | Mean U | B |
| --- | --- | --- | --- | --- | --- | --- | --- | --- |
| Br a | 0.2465 | 0.9272 | 0.4891 | 0.0117 | 0.0173 | 0.0248 | 0.0179 | 1.42 |
| Br a | 0.2469 | 0.4222 | 0.4887 | 0.0118 | 0.0174 | 0.0248 | 0.0180 | 1.42 |
| Br a | 0.3134 | 0.3302 | 0.9883 | 0.0136 | 0.0145 | 0.0222 | 0.0168 | 1.33 |
| Br a | 0.7463 | 0.6663 | 0.0070 | 0.0116 | 0.0133 | 0.0214 | 0.0154 | 1.22 |
| Br a | 0.4141 | 0.6588 | 0.1542 | 0.0156 | 0.0178 | 0.0188 | 0.0174 | 1.37 |
| Br a | 0.6624 | 0.3429 | 0.8432 | 0.0150 | 0.0170 | 0.0193 | 0.0171 | 1.35 |
| Br a | 0.6588 | 0.8785 | 0.8374 | 0.0150 | 0.0169 | 0.0184 | 0.0168 | 1.32 |
| Br a | 0.4210 | 0.1346 | 0.1667 | 0.0122 | 0.0164 | 0.0195 | 0.0160 | 1.27 |
| Br a | 0.1891 | 0.9692 | 0.8101 | 0.0132 | 0.0160 | 0.0214 | 0.0169 | 1.33 |
| Br a | 0.8943 | 0.0311 | 0.1878 | 0.0132 | 0.0155 | 0.0217 | 0.0168 | 1.33 |
| Br a | 0.8787 | 0.5025 | 0.1835 | 0.0135 | 0.0155 | 0.0214 | 0.0168 | 1.33 |
| Br a | 0.1925 | 0.5032 | 0.8115 | 0.0134 | 0.0159 | 0.0220 | 0.0171 | 1.35 |
| Br a | 0.2724 | 0.3943 | 0.3051 | 0.0122 | 0.0176 | 0.0221 | 0.0173 | 1.37 |
| Br a | 0.3184 | 0.7300 | 0.6557 | 0.0166 | 0.0168 | 0.0210 | 0.0181 | 1.43 |
| Br a | 0.8145 | 0.1158 | 0.6911 | 0.0114 | 0.0168 | 0.0223 | 0.0169 | 1.33 |
| Br a | 0.7680 | 0.7725 | 0.3370 | 0.0172 | 0.0175 | 0.0216 | 0.0188 | 1.48 |
| Br a | 0.8407 | 0.5820 | 0.5097 | 0.0116 | 0.0174 | 0.0247 | 0.0179 | 1.41 |
| Br a | 0.8433 | 0.0778 | 0.5086 | 0.0115 | 0.0174 | 0.0250 | 0.0179 | 1.42 |
| Br a | 0.2604 | 0.8826 | 0.3034 | 0.0116 | 0.0167 | 0.0221 | 0.0168 | 1.33 |
| Br a | 0.3171 | 0.2321 | 0.6620 | 0.0171 | 0.0175 | 0.0227 | 0.0191 | 1.51 |
| Br a | 0.8030 | 0.6105 | 0.6907 | 0.0123 | 0.0183 | 0.0219 | 0.0175 | 1.38 |
| Br a | 0.7680 | 0.2745 | 0.3424 | 0.0165 | 0.0169 | 0.0209 | 0.0181 | 1.43 |
| Sm a | 0.0523 | 0.1020 | 0.3788 | 0.0103 | 0.0116 | 0.0234 | 0.0151 | 1.19 |
| Sm a | 0.0333 | 0.9023 | 0.6215 | 0.0103 | 0.0122 | 0.0235 | 0.0153 | 1.21 |
| Sm a | 0.0333 | 0.4020 | 0.6186 | 0.0103 | 0.0120 | 0.0237 | 0.0153 | 1.21 |
| Sm a | 0.0520 | 0.6035 | 0.3816 | 0.0102 | 0.0119 | 0.0233 | 0.0152 | 1.20 |
| Sm a | 0.9769 | 0.1917 | 0.8543 | 0.0112 | 0.0115 | 0.0179 | 0.0135 | 1.07 |
| Sm a | 0.0991 | 0.8085 | 0.1374 | 0.0111 | 0.0127 | 0.0195 | 0.0144 | 1.14 |
| Sm a | 0.9219 | 0.6799 | 0.8554 | 0.0113 | 0.0126 | 0.0210 | 0.0150 | 1.18 |
| Sm a | 0.1455 | 0.3265 | 0.1388 | 0.0113 | 0.0130 | 0.0214 | 0.0152 | 1.20 |
| Au a | 0.5055 | 0.8590 | 0.9799 | 0.0111 | 0.0231 | 0.0771 | 0.0371 | 2.93 |
| Au a | 0.8660 | 0.3748 | 0.9981 | 0.0111 | 0.0156 | 0.0204 | 0.0157 | 1.24 |
| Au a | 0.6201 | 0.1730 | 0.0630 | 0.0121 | 0.0219 | 0.0607 | 0.0316 | 2.49 |
| Au a | 0.1897 | 0.6243 | 0.9947 | 0.0127 | 0.0162 | 0.0199 | 0.0163 | 1.29 |
| Au a | 0.8840 | 0.0534 | 0.0021 | 0.0114 | 0.0119 | 0.0179 | 0.0138 | 1.09 |
| Au a | 0.1935 | 0.9566 | 0.9880 | 0.0118 | 0.0130 | 0.0175 | 0.0141 | 1.11 |

| T (K) | Mean U of Br | Mean U of Sm | Mean U of Au |
| --- | --- | --- | --- |
| 0 | 0.0023 | 0.0015 | 0.0016 |
| 100 | 0.0062 | 0.0052 | 0.0073 |
| 200 | 0.0117 | 0.0100 | 0.0143 |
| 300 | 0.0173 | 0.0149 | 0.0214 |
| 400 | 0.0230 | 0.0198 | 0.0285 |
| 600 | 0.0344 | 0.0297 | 0.0427 |
| 900 | 0.0516 | 0.0444 | 0.0641 |

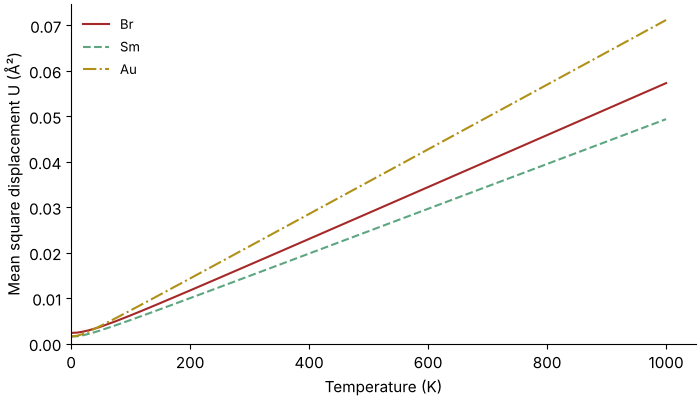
The harmonic mean square displacement along one direction in S1, averaged over directions and over each element's atoms. What remains at 0 K is zero-point motion.

#### The strongest X-ray line, worked through

For 0 0 1, d = 18.1460 Å, so 2θ = 4.87° and sin θ/λ = 0.0276 per Å. Each element's sum is over its atoms in the calculated cell of 36, and holds their phases and thermal factors.

| Element | f (electrons) | Sum, real part | Imaginary part |
| --- | --- | --- | --- |
| Br | 34.77 | −1.869 | 0.014 |
| Sm | 61.51 | −0.399 | −0.057 |
| Au | 78.64 | 5.900 | 0.152 |

Adding f times each sum gives |F| = 374.5 electrons. The line's strength is |F|² times the number of equivalent reflections, 2, times the Lorentz and polarisation factor (1 + cos²2θ)/(sin²θ·cos θ) = 1106.9. Neutrons have the same form without the factor 1 + cos²2θ.

#### Lines

From 2θ = 3.1° to 70°, 275 distinct reflections reach 1% of the strongest for X-rays or for neutrons. These are the 150 strongest. Reflections that overlap are listed apart.

| h k l | d (Å) | 2θ (°) | Equivalents | X-ray F (electrons) | X-ray strength (strongest = 100) | Neutron F (fm) | Neutron strength (strongest = 100) |
| --- | --- | --- | --- | --- | --- | --- | --- |
| 0 0 1 | 18.1460 | 4.87 | 2 | 374.5 | 100.0 | 32.0 | 100.0 |
| 0 0 2 | 9.0730 | 9.74 | 2 | 291.0 | 15.0 | 20.3 | 10.0 |
| 1 0 −1 | 7.0711 | 12.51 | 2 | 15.4 | 0.0 | 13.9 | 2.9 |
| 1 0 0 | 7.0291 | 12.58 | 2 | 462.1 | 22.5 | 9.2 | 1.2 |
| 0 0 3 | 6.0487 | 14.63 | 2 | 267.1 | 5.5 | 24.2 | 6.4 |
| 0 0 4 | 4.5365 | 19.55 | 2 | 41.4 | 0.1 | 38.3 | 9.1 |
| 1 0 −4 | 4.2362 | 20.95 | 2 | 295.9 | 3.2 | 22.6 | 2.8 |
| −1 2 1 | 3.8676 | 22.98 | 2 | 83.0 | 0.2 | 57.5 | 14.9 |
| 0 2 −2 | 3.8583 | 23.03 | 2 | 55.1 | 0.1 | 63.4 | 18.1 |
| 0 0 5 | 3.6292 | 24.51 | 2 | 356.8 | 3.4 | 19.5 | 1.5 |
| −1 2 2 | 3.6006 | 24.71 | 2 | 216.0 | 1.2 | 37.3 | 5.5 |
| 0 2 −3 | 3.5826 | 24.83 | 2 | 201.8 | 1.1 | 28.5 | 3.2 |
| 2 0 −2 | 3.5356 | 25.17 | 2 | 82.7 | 0.2 | 49.4 | 9.2 |
| 2 0 0 | 3.5146 | 25.32 | 2 | 128.2 | 0.4 | 88.5 | 29.3 |
| 1 0 4 | 3.4935 | 25.48 | 2 | 100.2 | 0.2 | 27.9 | 2.9 |
| 0 2 2 | 3.4306 | 25.95 | 2 | 169.4 | 0.7 | 46.9 | 7.9 |
| 1 −2 3 | 3.4009 | 26.18 | 2 | 182.0 | 0.8 | 41.0 | 5.9 |
| 2 0 1 | 3.3232 | 26.81 | 2 | 55.1 | 0.1 | 52.5 | 9.3 |
| 2 −2 0 | 3.1335 | 28.46 | 2 | 236.9 | 1.1 | 36.9 | 4.1 |
| 1 2 −2 | 3.1253 | 28.54 | 2 | 543.0 | 5.7 | 47.4 | 6.7 |
| −2 2 1 | 3.1193 | 28.59 | 2 | 530.2 | 5.4 | 47.0 | 6.6 |
| 2 0 −4 | 3.1108 | 28.67 | 2 | 228.3 | 1.0 | 27.9 | 2.3 |
| 0 2 3 | 3.0920 | 28.85 | 2 | 234.3 | 1.0 | 69.2 | 14.0 |
| 1 2 0 | 3.0761 | 29.00 | 2 | 398.7 | 3.0 | 76.7 | 17.0 |
| 2 0 2 | 3.0684 | 29.08 | 2 | 60.7 | 0.1 | 47.4 | 6.5 |
| 1 −2 4 | 3.0636 | 29.13 | 2 | 236.9 | 1.0 | 79.0 | 17.9 |
| 2 −2 1 | 3.0573 | 29.19 | 2 | 323.6 | 1.9 | 68.3 | 13.3 |
| 0 0 6 | 3.0243 | 29.51 | 2 | 859.7 | 13.3 | 149.2 | 62.3 |
| 1 0 −6 | 3.0163 | 29.59 | 2 | 227.3 | 0.9 | 59.0 | 9.7 |
| 2 1 −3 | 2.8933 | 30.88 | 2 | 199.1 | 0.6 | 30.0 | 2.3 |
| −2 2 3 | 2.8529 | 31.33 | 2 | 431.0 | 2.9 | 96.0 | 23.1 |
| 1 2 −4 | 2.8470 | 31.40 | 2 | 442.6 | 3.1 | 100.1 | 25.0 |
| 2 0 −5 | 2.8385 | 31.49 | 2 | 198.8 | 0.6 | 59.3 | 8.7 |
| 2 0 3 | 2.7956 | 31.99 | 2 | 287.7 | 1.3 | 47.1 | 5.3 |
| 0 2 4 | 2.7702 | 32.29 | 2 | 363.2 | 2.0 | 76.8 | 14.0 |
| 2 1 −4 | 2.7531 | 32.50 | 2 | 320.0 | 1.5 | 42.8 | 4.3 |
| 1 −2 5 | 2.7450 | 32.59 | 2 | 375.8 | 2.1 | 69.3 | 11.2 |
| 1 2 2 | 2.7392 | 32.67 | 2 | 795.6 | 9.2 | 87.5 | 17.7 |
| 2 −2 3 | 2.7167 | 32.94 | 2 | 766.0 | 8.4 | 83.3 | 15.8 |
| 0 3 −1 | 2.6708 | 33.53 | 2 | 202.9 | 0.6 | 34.6 | 2.6 |
| 0 3 −2 | 2.6479 | 33.83 | 2 | 222.0 | 0.7 | 36.7 | 2.9 |
| −1 2 5 | 2.6313 | 34.04 | 2 | 445.3 | 2.6 | 47.1 | 4.8 |
| 0 2 −6 | 2.6121 | 34.30 | 2 | 528.5 | 3.6 | 53.5 | 6.1 |
| 1 0 6 | 2.5887 | 34.62 | 2 | 555.1 | 3.9 | 80.1 | 13.3 |
| 2 1 −5 | 2.5778 | 34.77 | 2 | 329.5 | 1.4 | 40.2 | 3.3 |
| 2 0 −6 | 2.5737 | 34.83 | 2 | 548.6 | 3.8 | 101.1 | 21.0 |
| 2 0 4 | 2.5338 | 35.40 | 2 | 589.7 | 4.2 | 87.2 | 15.1 |
| 2 −3 0 | 2.4982 | 35.92 | 2 | 459.1 | 2.5 | 62.3 | 7.5 |
| 2 −3 1 | 2.4758 | 36.26 | 2 | 386.3 | 1.7 | 50.4 | 4.9 |
| −2 3 1 | 2.4740 | 36.28 | 2 | 426.7 | 2.1 | 54.2 | 5.6 |
| 1 −2 6 | 2.4623 | 36.46 | 2 | 268.0 | 0.8 | 34.0 | 2.2 |
| 3 −1 0 | 2.4555 | 36.57 | 2 | 210.1 | 0.5 | 34.3 | 2.2 |
| 1 2 −6 | 2.4350 | 36.88 | 2 | 398.9 | 1.8 | 39.6 | 2.9 |
| 2 −3 2 | 2.4102 | 37.28 | 2 | 275.2 | 0.8 | 34.5 | 2.2 |
| −2 3 2 | 2.4069 | 37.33 | 2 | 374.7 | 1.5 | 47.9 | 4.2 |
| 2 2 −2 | 2.3698 | 37.94 | 2 | 713.2 | 5.3 | 74.0 | 9.6 |
| −3 2 1 | 2.3624 | 38.06 | 2 | 693.5 | 5.0 | 70.3 | 8.6 |
| 3 0 0 | 2.3430 | 38.39 | 2 | 196.6 | 0.4 | 49.0 | 4.1 |
| −2 3 3 | 2.3068 | 39.01 | 2 | 333.8 | 1.1 | 43.3 | 3.1 |
| 1 0 −8 | 2.3039 | 39.06 | 2 | 548.6 | 2.9 | 38.8 | 2.5 |
| 1 3 −2 | 2.3027 | 39.09 | 2 | 415.4 | 1.7 | 42.7 | 3.0 |
| 1 3 −1 | 2.2976 | 39.18 | 2 | 385.9 | 1.5 | 39.8 | 2.6 |
| 3 0 −4 | 2.2856 | 39.39 | 2 | 763.4 | 5.6 | 85.3 | 11.9 |
| 1 3 −3 | 2.2714 | 39.65 | 2 | 357.3 | 1.2 | 36.3 | 2.1 |
| 3 0 1 | 2.2644 | 39.77 | 2 | 480.4 | 2.2 | 18.6 | 0.6 |
| −2 2 6 | 2.2442 | 40.15 | 2 | 444.1 | 1.8 | 40.9 | 2.7 |
| 3 0 −5 | 2.1878 | 41.23 | 2 | 459.4 | 1.8 | 61.4 | 5.7 |
| −2 3 4 | 2.1858 | 41.27 | 2 | 359.6 | 1.1 | 48.4 | 3.5 |
| 0 3 −6 | 2.1661 | 41.66 | 2 | 242.9 | 0.5 | 37.9 | 2.1 |
| 3 0 2 | 2.1619 | 41.75 | 2 | 383.6 | 1.2 | 38.9 | 2.2 |
| 2 0 6 | 2.0869 | 43.32 | 2 | 187.9 | 0.3 | 61.3 | 5.2 |
| 1 −4 1 | 2.0837 | 43.39 | 2 | 853.2 | 5.6 | 136.7 | 25.9 |
| 2 −3 5 | 2.0604 | 43.91 | 2 | 258.3 | 0.5 | 44.3 | 2.7 |
| −2 2 7 | 2.0588 | 43.94 | 2 | 342.9 | 0.9 | 60.9 | 5.0 |
| −2 3 5 | 2.0552 | 44.02 | 2 | 371.6 | 1.0 | 53.9 | 3.9 |
| 1 2 −8 | 2.0487 | 44.17 | 2 | 358.8 | 1.0 | 65.4 | 5.7 |
| 0 3 −7 | 2.0165 | 44.92 | 2 | 340.0 | 0.8 | 55.0 | 3.9 |
| 1 2 6 | 1.9561 | 46.38 | 2 | 123.5 | 0.1 | 46.0 | 2.6 |
| 2 −2 7 | 1.9412 | 46.76 | 2 | 128.6 | 0.1 | 45.0 | 2.5 |
| 2 −3 6 | 1.9286 | 47.08 | 2 | 287.0 | 0.5 | 47.8 | 2.7 |
| 3 0 4 | 1.9243 | 47.19 | 2 | 366.7 | 0.9 | 47.9 | 2.7 |
| −2 3 6 | 1.9235 | 47.21 | 2 | 373.7 | 0.9 | 51.4 | 3.2 |
| 2 2 4 | 1.8881 | 48.16 | 2 | 442.1 | 1.2 | 75.2 | 6.5 |
| 3 −2 5 | 1.8753 | 48.51 | 2 | 465.1 | 1.3 | 78.3 | 7.0 |
| 0 3 −8 | 1.8738 | 48.55 | 2 | 329.0 | 0.7 | 53.7 | 3.3 |
| 0 2 8 | 1.8447 | 49.36 | 2 | 126.1 | 0.1 | 45.6 | 2.3 |
| −4 2 3 | 1.8166 | 50.18 | 2 | 293.4 | 0.5 | 47.4 | 2.4 |
| 0 0 10 | 1.8146 | 50.24 | 2 | 237.1 | 0.3 | 56.9 | 3.5 |
| 1 4 −1 | 1.7965 | 50.78 | 2 | 66.5 | 0.0 | 56.8 | 3.4 |
| 3 2 0 | 1.7942 | 50.85 | 2 | 256.8 | 0.4 | 102.1 | 11.0 |
| 4 0 −3 | 1.7907 | 50.96 | 2 | 447.4 | 1.1 | 68.7 | 5.0 |
| 3 −4 1 | 1.7883 | 51.03 | 2 | 70.4 | 0.0 | 70.8 | 5.3 |
| 4 −2 1 | 1.7864 | 51.09 | 2 | 301.1 | 0.5 | 107.3 | 12.0 |
| 4 0 −1 | 1.7853 | 51.12 | 2 | 334.5 | 0.6 | 64.5 | 4.3 |
| 1 4 0 | 1.7706 | 51.58 | 2 | 91.6 | 0.0 | 70.0 | 5.1 |
| 3 −4 2 | 1.7602 | 51.90 | 2 | 99.4 | 0.1 | 51.2 | 2.7 |
| 0 2 −10 | 1.7592 | 51.94 | 2 | 150.0 | 0.1 | 50.6 | 2.6 |
| −2 2 9 | 1.7437 | 52.43 | 2 | 208.7 | 0.2 | 101.2 | 10.3 |
| 1 2 −10 | 1.7352 | 52.71 | 2 | 169.3 | 0.1 | 99.2 | 9.8 |
| −3 4 3 | 1.7322 | 52.81 | 2 | 65.3 | 0.0 | 46.3 | 2.1 |
| 1 4 1 | 1.7299 | 52.88 | 2 | 105.5 | 0.1 | 48.4 | 2.3 |
| 4 0 −5 | 1.7297 | 52.89 | 2 | 169.6 | 0.1 | 49.9 | 2.5 |
| 3 2 −6 | 1.7296 | 52.89 | 2 | 205.5 | 0.2 | 115.4 | 13.2 |
| −4 2 5 | 1.7295 | 52.90 | 2 | 229.3 | 0.3 | 120.3 | 14.3 |
| −1 4 5 | 1.7228 | 53.12 | 2 | 319.6 | 0.5 | 91.0 | 8.1 |
| −2 4 5 | 1.7195 | 53.23 | 2 | 259.1 | 0.3 | 67.1 | 4.4 |
| 3 −4 3 | 1.7178 | 53.28 | 2 | 151.3 | 0.1 | 61.1 | 3.6 |
| 4 0 1 | 1.7151 | 53.38 | 2 | 496.1 | 1.2 | 48.5 | 2.3 |
| 0 4 −7 | 1.7094 | 53.57 | 2 | 318.0 | 0.5 | 68.6 | 4.6 |
| 1 −4 7 | 1.7091 | 53.58 | 2 | 330.7 | 0.5 | 94.3 | 8.6 |
| 0 2 9 | 1.6904 | 54.22 | 2 | 146.7 | 0.1 | 52.7 | 2.6 |
| 3 0 6 | 1.6892 | 54.26 | 2 | 246.1 | 0.3 | 53.1 | 2.7 |
| −3 4 4 | 1.6817 | 54.52 | 2 | 285.5 | 0.4 | 63.2 | 3.8 |
| 1 −2 10 | 1.6793 | 54.61 | 2 | 177.7 | 0.1 | 58.6 | 3.2 |
| 1 4 −6 | 1.6778 | 54.66 | 2 | 335.3 | 0.5 | 84.3 | 6.7 |
| 1 0 10 | 1.6744 | 54.78 | 2 | 251.1 | 0.3 | 70.3 | 4.6 |
| 2 2 6 | 1.6592 | 55.33 | 2 | 50.6 | 0.0 | 84.6 | 6.6 |
| 3 −2 7 | 1.6484 | 55.72 | 2 | 41.3 | 0.0 | 77.0 | 5.4 |
| −3 4 5 | 1.6222 | 56.70 | 2 | 271.7 | 0.3 | 78.8 | 5.5 |
| 1 4 −7 | 1.6168 | 56.91 | 2 | 234.9 | 0.2 | 61.1 | 3.3 |
| 1 4 3 | 1.6162 | 56.93 | 2 | 322.8 | 0.4 | 62.4 | 3.4 |
| 2 −4 7 | 1.6159 | 56.94 | 2 | 249.1 | 0.3 | 53.1 | 2.5 |
| 3 0 −10 | 1.6063 | 57.31 | 2 | 253.1 | 0.3 | 68.2 | 4.0 |
| 3 −4 5 | 1.6027 | 57.45 | 2 | 396.1 | 0.6 | 66.0 | 3.8 |
| 4 0 3 | 1.6003 | 57.55 | 2 | 195.7 | 0.2 | 62.2 | 3.3 |
| 2 4 −4 | 1.5627 | 59.07 | 2 | 428.0 | 0.7 | 62.5 | 3.2 |
| 0 2 10 | 1.5578 | 59.27 | 2 | 570.4 | 1.2 | 74.5 | 4.6 |
| 1 −2 11 | 1.5482 | 59.68 | 2 | 599.1 | 1.4 | 71.9 | 4.2 |
| 1 0 −12 | 1.5463 | 59.76 | 2 | 549.3 | 1.1 | 97.5 | 7.8 |
| 0 0 12 | 1.5122 | 61.25 | 2 | 209.1 | 0.2 | 76.8 | 4.6 |
| 2 0 −12 | 1.5082 | 61.43 | 2 | 602.9 | 1.3 | 75.7 | 4.5 |
| 3 0 −11 | 1.5050 | 61.57 | 2 | 311.7 | 0.3 | 76.0 | 4.5 |
| 2 0 10 | 1.4904 | 62.24 | 2 | 279.7 | 0.3 | 65.4 | 3.3 |
| 4 0 5 | 1.4660 | 63.39 | 2 | 105.8 | 0.0 | 67.6 | 3.4 |
| −4 2 9 | 1.4590 | 63.73 | 2 | 568.9 | 1.1 | 82.8 | 5.1 |
| 3 2 −10 | 1.4563 | 63.87 | 2 | 578.5 | 1.1 | 80.3 | 4.8 |
| 4 2 0 | 1.4528 | 64.04 | 2 | 177.3 | 0.1 | 61.5 | 2.8 |
| 5 −2 1 | 1.4475 | 64.30 | 2 | 169.9 | 0.1 | 67.7 | 3.4 |
| 5 0 −3 | 1.4372 | 64.82 | 2 | 33.4 | 0.0 | 69.1 | 3.5 |
| 1 −2 12 | 1.4346 | 64.95 | 2 | 259.5 | 0.2 | 61.6 | 2.7 |
| 1 0 12 | 1.4187 | 65.77 | 2 | 241.4 | 0.2 | 81.0 | 4.7 |
| 3 2 6 | 1.4063 | 66.42 | 2 | 376.9 | 0.4 | 66.7 | 3.1 |
| 4 −2 7 | 1.3988 | 66.83 | 2 | 450.2 | 0.6 | 73.0 | 3.7 |
| 2 4 4 | 1.3696 | 68.45 | 2 | 544.6 | 0.8 | 74.1 | 3.7 |
| −2 6 1 | 1.3646 | 68.73 | 2 | 57.6 | 0.0 | 67.3 | 3.0 |
| 3 4 −4 | 1.3600 | 69.00 | 2 | 530.4 | 0.8 | 82.2 | 4.5 |
| −5 4 1 | 1.3583 | 69.10 | 2 | 392.5 | 0.4 | 73.3 | 3.6 |
| −5 4 2 | 1.3562 | 69.22 | 2 | 516.4 | 0.7 | 84.0 | 4.7 |
| −1 6 1 | 1.3557 | 69.25 | 2 | 104.2 | 0.0 | 68.9 | 3.1 |
| 2 −6 4 | 1.3501 | 69.57 | 2 | 111.9 | 0.0 | 59.8 | 2.3 |

### Limits

As a test, six supercells were drawn from the harmonic phonons' own distribution of displacements, with zero-point motion. This is the rms force that the harmonic constants miss in them, as a share of the whole, at the first of 100, 300 and 600 K where it passes 40%. The test's supercell is smaller than the phonons', and has harmonic constants of its own. A large share need not shift an element's mean frequency much.

| T (K) | All atoms of S1 | Br | Sm | Au |
| --- | --- | --- | --- | --- |
| 600 | 41% | 40% | 41% | 41% |

Texture, absorption, anomalous scattering and diffuse scattering are left out. The neutron pattern is the nuclei's alone, with no magnetic lines. Neutrons are strongly absorbed by natural Sm, and that absorption is left out. In S1 41% of the rms force at 600 K isn't harmonic, so its values at that temperature and above are rough. No separate long-range electric term is added to the phonons, so the splitting of longitudinal from transverse optical modes is missing at Γ and rough near it.

DFT did not finish relaxing S1, so its peaks' angles, and their shifts in the learned potential's cell, are for a cell that isn't at DFT's minimum.

## Local structure and the atoms' vibrations of polymorph S1

The phonons here are calculated in the learned interatomic potential that was used for the structure search.

Total scattering and X-ray absorption fine structure see distances between atoms, blurred by vibration. Neighbours tend to move together, so the blur is less than their separate motions would give. For two atoms joined by the unit vector d, the mean square relative displacement is σ² = d·U₁·d + d·U₂·d − 2⟨(d·u₁)(d·u₂)⟩, where U is an atom's own mean square displacement and the last term is summed over all the phonons with their phases.

### Polymorph S1

The phonons are the learned potential's, from a supercell of 1440 atoms and a mesh of 10×10×4 wave vectors. Distances are those of its static structure, with no thermal expansion.

#### Near contacts

Each row is a set of contacts that symmetry makes equal, in the first shell of its two elements. Two elements are listed if their shortest distance is within 1.25 times the larger of their nearest-neighbour distances. A shell ends at the widest gap in their distances that begins within 1.35 times the shortest. σ² is in Å². The last column is the share of the two atoms' separate motion at 300 K that their moving together removes.

| Pair | Length (Å) | In the primitive cell | σ² at 20 K | σ² at 100 K | σ² at 200 K | σ² at 300 K | σ² at 450 K | σ² at 600 K | Correlation |
| --- | --- | --- | --- | --- | --- | --- | --- | --- | --- |
| Br–Br | 3.305 | 1 | 0.0028 | 0.0037 | 0.0061 | 0.0087 | 0.0128 | 0.0169 | 64% |
| Br–Br | 3.306 | 1 | 0.0027 | 0.0037 | 0.0060 | 0.0085 | 0.0125 | 0.0166 | 63% |
| Br–Br | 3.317 | 1 | 0.0028 | 0.0038 | 0.0061 | 0.0088 | 0.0129 | 0.0171 | 64% |
| Br–Br | 3.318 | 1 | 0.0028 | 0.0037 | 0.0061 | 0.0087 | 0.0128 | 0.0170 | 63% |
| Sm–Br | 2.853 | 1 | 0.0021 | 0.0027 | 0.0044 | 0.0063 | 0.0092 | 0.0122 | 81% |
| Sm–Br | 2.856 | 1 | 0.0022 | 0.0028 | 0.0045 | 0.0065 | 0.0095 | 0.0126 | 81% |
| Sm–Br | 2.858 | 1 | 0.0022 | 0.0028 | 0.0046 | 0.0065 | 0.0096 | 0.0127 | 81% |
| Sm–Br | 2.859 | 1 | 0.0021 | 0.0027 | 0.0044 | 0.0064 | 0.0093 | 0.0123 | 80% |
| Sm–Br | 2.860 | 1 | 0.0021 | 0.0028 | 0.0045 | 0.0064 | 0.0094 | 0.0124 | 79% |
| Sm–Br | 2.861 | 1 | 0.0022 | 0.0028 | 0.0046 | 0.0066 | 0.0096 | 0.0127 | 81% |
| Sm–Br | 2.862 | 1 | 0.0022 | 0.0028 | 0.0046 | 0.0066 | 0.0097 | 0.0128 | 81% |
| Sm–Br | 2.865 | 1 | 0.0022 | 0.0029 | 0.0047 | 0.0067 | 0.0098 | 0.0130 | 81% |
| Sm–Br | 2.865 | 1 | 0.0022 | 0.0029 | 0.0047 | 0.0067 | 0.0098 | 0.0130 | 81% |
| Sm–Br | 2.867 | 1 | 0.0022 | 0.0029 | 0.0047 | 0.0067 | 0.0099 | 0.0131 | 81% |
| Sm–Br | 2.868 | 1 | 0.0022 | 0.0029 | 0.0047 | 0.0068 | 0.0100 | 0.0132 | 81% |
| Sm–Br | 2.901 | 1 | 0.0022 | 0.0030 | 0.0049 | 0.0070 | 0.0103 | 0.0136 | 73% |
| Sm–Br | 2.908 | 1 | 0.0023 | 0.0030 | 0.0050 | 0.0071 | 0.0105 | 0.0139 | 78% |
| Sm–Br | 2.908 | 1 | 0.0022 | 0.0031 | 0.0051 | 0.0073 | 0.0107 | 0.0142 | 75% |
| Sm–Br | 2.911 | 1 | 0.0022 | 0.0030 | 0.0050 | 0.0072 | 0.0107 | 0.0141 | 73% |
| Sm–Br | 2.916 | 1 | 0.0024 | 0.0033 | 0.0056 | 0.0080 | 0.0118 | 0.0157 | 76% |
| Sm–Br | 2.924 | 1 | 0.0023 | 0.0032 | 0.0054 | 0.0077 | 0.0114 | 0.0151 | 72% |
| Sm–Br | 2.956 | 1 | 0.0025 | 0.0037 | 0.0064 | 0.0093 | 0.0137 | 0.0182 | 70% |
| Sm–Br | 2.957 | 1 | 0.0027 | 0.0042 | 0.0073 | 0.0106 | 0.0157 | 0.0208 | 69% |
| Sm–Br | 2.959 | 1 | 0.0026 | 0.0038 | 0.0066 | 0.0096 | 0.0142 | 0.0188 | 72% |
| Sm–Br | 2.993 | 1 | 0.0026 | 0.0039 | 0.0067 | 0.0098 | 0.0145 | 0.0192 | 67% |
| Sm–Br | 2.994 | 1 | 0.0026 | 0.0039 | 0.0067 | 0.0097 | 0.0143 | 0.0190 | 68% |
| Sm–Br | 2.994 | 1 | 0.0026 | 0.0039 | 0.0067 | 0.0097 | 0.0144 | 0.0190 | 67% |
| Sm–Br | 2.995 | 1 | 0.0027 | 0.0040 | 0.0070 | 0.0102 | 0.0151 | 0.0200 | 70% |
| Sm–Br | 3.001 | 1 | 0.0028 | 0.0045 | 0.0080 | 0.0117 | 0.0173 | 0.0230 | 67% |
| Sm–Br | 3.002 | 1 | 0.0027 | 0.0041 | 0.0071 | 0.0103 | 0.0153 | 0.0203 | 65% |
| Sm–Br | 3.004 | 1 | 0.0027 | 0.0041 | 0.0071 | 0.0104 | 0.0153 | 0.0204 | 64% |
| Sm–Br | 3.004 | 1 | 0.0027 | 0.0041 | 0.0071 | 0.0104 | 0.0153 | 0.0203 | 65% |
| Sm–Br | 3.004 | 1 | 0.0027 | 0.0043 | 0.0074 | 0.0109 | 0.0161 | 0.0213 | 67% |
| Sm–Br | 3.004 | 1 | 0.0026 | 0.0040 | 0.0069 | 0.0101 | 0.0149 | 0.0198 | 66% |
| Sm–Br | 3.008 | 1 | 0.0027 | 0.0042 | 0.0073 | 0.0107 | 0.0158 | 0.0210 | 63% |
| Sm–Br | 3.010 | 1 | 0.0027 | 0.0042 | 0.0073 | 0.0107 | 0.0158 | 0.0210 | 64% |
| Sm–Br | 3.012 | 1 | 0.0027 | 0.0043 | 0.0075 | 0.0109 | 0.0161 | 0.0214 | 64% |
| Sm–Br | 3.012 | 1 | 0.0027 | 0.0042 | 0.0073 | 0.0107 | 0.0158 | 0.0210 | 65% |
| Sm–Br | 3.014 | 1 | 0.0027 | 0.0043 | 0.0075 | 0.0109 | 0.0162 | 0.0215 | 63% |
| Sm–Br | 3.015 | 1 | 0.0027 | 0.0043 | 0.0076 | 0.0110 | 0.0163 | 0.0217 | 63% |
| Sm–Br | 3.031 | 1 | 0.0029 | 0.0047 | 0.0083 | 0.0121 | 0.0179 | 0.0238 | 64% |
| Sm–Br | 3.032 | 1 | 0.0029 | 0.0046 | 0.0082 | 0.0120 | 0.0178 | 0.0236 | 65% |
| Sm–Br | 3.034 | 1 | 0.0027 | 0.0043 | 0.0075 | 0.0109 | 0.0161 | 0.0214 | 59% |
| Sm–Br | 3.036 | 1 | 0.0029 | 0.0047 | 0.0082 | 0.0120 | 0.0178 | 0.0237 | 64% |
| Sm–Br | 3.037 | 1 | 0.0029 | 0.0046 | 0.0081 | 0.0119 | 0.0176 | 0.0233 | 63% |
| Sm–Br | 3.038 | 1 | 0.0029 | 0.0046 | 0.0082 | 0.0120 | 0.0177 | 0.0236 | 63% |
| Sm–Br | 3.044 | 1 | 0.0029 | 0.0048 | 0.0085 | 0.0124 | 0.0183 | 0.0243 | 62% |
| Sm–Br | 3.050 | 1 | 0.0028 | 0.0046 | 0.0081 | 0.0118 | 0.0175 | 0.0233 | 54% |
| Sm–Br | 3.054 | 1 | 0.0028 | 0.0047 | 0.0083 | 0.0121 | 0.0179 | 0.0238 | 59% |
| Sm–Br | 3.064 | 1 | 0.0029 | 0.0049 | 0.0087 | 0.0127 | 0.0188 | 0.0250 | 58% |
| Sm–Br | 3.067 | 1 | 0.0029 | 0.0049 | 0.0086 | 0.0126 | 0.0187 | 0.0249 | 58% |
| Sm–Br | 3.070 | 1 | 0.0030 | 0.0050 | 0.0089 | 0.0130 | 0.0193 | 0.0257 | 57% |
| Sm–Br | 3.085 | 1 | 0.0030 | 0.0052 | 0.0094 | 0.0137 | 0.0204 | 0.0271 | 48% |
| Sm–Br | 3.085 | 1 | 0.0030 | 0.0052 | 0.0094 | 0.0137 | 0.0204 | 0.0270 | 50% |
| Sm–Br | 3.131 | 1 | 0.0033 | 0.0059 | 0.0107 | 0.0158 | 0.0235 | 0.0312 | 42% |
| Sm–Br | 3.140 | 1 | 0.0036 | 0.0070 | 0.0130 | 0.0191 | 0.0285 | 0.0379 | 43% |
| Sm–Br | 3.161 | 1 | 0.0041 | 0.0086 | 0.0161 | 0.0238 | 0.0354 | 0.0471 | 33% |
| Sm–Br | 3.162 | 1 | 0.0036 | 0.0069 | 0.0127 | 0.0187 | 0.0279 | 0.0371 | 36% |
| Sm–Br | 3.172 | 1 | 0.0037 | 0.0073 | 0.0134 | 0.0198 | 0.0295 | 0.0393 | 33% |
| Sm–Br | 3.180 | 1 | 0.0037 | 0.0071 | 0.0132 | 0.0194 | 0.0290 | 0.0385 | 33% |
| Au–Br | 2.645 | 1 | 0.0024 | 0.0040 | 0.0070 | 0.0102 | 0.0151 | 0.0200 | 63% |
| Au–Br | 2.706 | 1 | 0.0029 | 0.0063 | 0.0117 | 0.0172 | 0.0256 | 0.0340 | 49% |
| Sm–Au | 2.939 | 1 | 0.0018 | 0.0030 | 0.0054 | 0.0079 | 0.0117 | 0.0155 | 75% |
| Sm–Au | 2.962 | 1 | 0.0019 | 0.0032 | 0.0057 | 0.0084 | 0.0124 | 0.0165 | 74% |
| Sm–Au | 2.977 | 1 | 0.0019 | 0.0033 | 0.0060 | 0.0088 | 0.0131 | 0.0174 | 66% |
| Sm–Au | 2.977 | 1 | 0.0019 | 0.0033 | 0.0060 | 0.0088 | 0.0130 | 0.0173 | 71% |
| Sm–Au | 2.983 | 1 | 0.0020 | 0.0035 | 0.0063 | 0.0093 | 0.0138 | 0.0183 | 69% |
| Sm–Au | 2.995 | 1 | 0.0020 | 0.0036 | 0.0065 | 0.0096 | 0.0143 | 0.0190 | 69% |
| Sm–Au | 2.998 | 1 | 0.0020 | 0.0035 | 0.0064 | 0.0094 | 0.0140 | 0.0186 | 63% |
| Sm–Au | 3.015 | 1 | 0.0020 | 0.0036 | 0.0066 | 0.0096 | 0.0143 | 0.0190 | 63% |
| Au–Au | 2.614 | 1 | 0.0011 | 0.0014 | 0.0023 | 0.0033 | 0.0049 | 0.0064 | 90% |
| Au–Au | 2.628 | 1 | 0.0011 | 0.0015 | 0.0024 | 0.0035 | 0.0051 | 0.0067 | 86% |
| Au–Au | 2.630 | 1 | 0.0012 | 0.0017 | 0.0028 | 0.0040 | 0.0060 | 0.0079 | 88% |
| Au–Au | 2.631 | 1 | 0.0012 | 0.0016 | 0.0026 | 0.0038 | 0.0056 | 0.0074 | 89% |
| Au–Au | 2.632 | 1 | 0.0012 | 0.0016 | 0.0027 | 0.0038 | 0.0056 | 0.0075 | 85% |
| Au–Au | 2.691 | 1 | 0.0013 | 0.0021 | 0.0037 | 0.0054 | 0.0080 | 0.0106 | 79% |
| Au–Au | 2.709 | 1 | 0.0015 | 0.0023 | 0.0040 | 0.0058 | 0.0086 | 0.0114 | 90% |
| Au–Au | 2.818 | 1 | 0.0017 | 0.0033 | 0.0060 | 0.0088 | 0.0130 | 0.0173 | 63% |
| Au–Au | 2.866 | 1 | 0.0020 | 0.0040 | 0.0075 | 0.0111 | 0.0165 | 0.0220 | 56% |
| Au–Au | 2.902 | 1 | 0.0021 | 0.0050 | 0.0094 | 0.0140 | 0.0209 | 0.0278 | 46% |
| Au–Au | 3.311 | 1 | 0.0047 | 0.0164 | 0.0323 | 0.0483 | 0.0723 | 0.0964 | 10% |

Where a shell is narrow, a measurement sees its thermal σ² and the static variance of its lengths added together. By kind, and split at any gap of over 0.2 Å, these are:

| Pair | Contacts in the primitive cell | Mean length (Å) | Static variance (Å²) | Thermal σ² at 20 K (Å²) | At 300 K | Range of lengths (Å) | Range of σ² at 300 K |
| --- | --- | --- | --- | --- | --- | --- | --- |
| Br–Br | 4 | 3.312 | 0.0000 | 0.0028 | 0.0087 | 3.305 to 3.318 | 0.0085 to 0.0088 |
| Sm–Br | 56 | 2.992 | 0.0081 | 0.0027 | 0.0108 | 2.853 to 3.180 | 0.0063 to 0.0238 |
| Au–Br | 2 | 2.675 | 0.0009 | 0.0026 | 0.0137 | 2.645 to 2.706 | 0.0102 to 0.0172 |
| Sm–Au | 8 | 2.981 | 0.0005 | 0.0019 | 0.0090 | 2.939 to 3.015 | 0.0079 to 0.0096 |
| Au–Au from 2.61 Å | 10 | 2.712 | 0.0108 | 0.0014 | 0.0064 | 2.614 to 2.902 | 0.0033 to 0.0140 |
| Au–Au from 3.31 Å | 1 | 3.311 | 0.0000 | 0.0047 | 0.0483 | 3.311 to 3.311 | 0.0483 to 0.0483 |

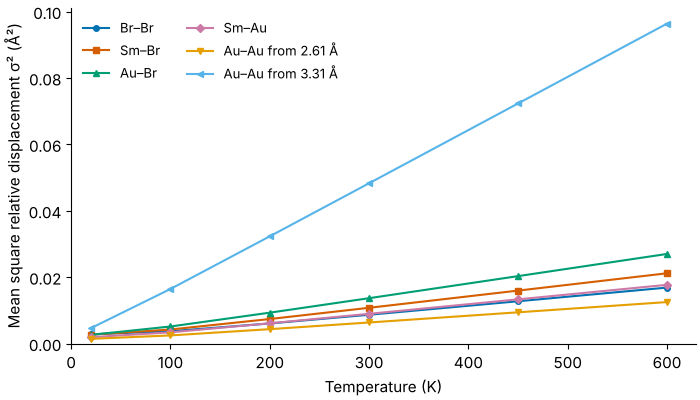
The mean σ² of each kind of near contact in S1. A stiff bond has a small value that rises slowly.

#### Pair distribution

Every pair within 13.5 Å adds a Gaussian of variance σ² at its distance. With ρᵢⱼ(r) the pairs of two elements per Å and per atom, each counted from both of its atoms, ρ the atoms per Å³ and w an element's weight, G(r) = Σ wᵢ·wⱼ·ρᵢⱼ(r)/(⟨w⟩²·r) − 4πr·ρ. Here ρ = 1/28.842. For X-rays w is taken as the atomic number, and for neutrons it is the natural element's scattering length in pymatgen's table. At 300 K, in 1/Å²:

| r (Å) | X-rays | neutrons |
| --- | --- | --- |
| 1.20 | −0.52 | −0.52 |
| 1.30 | −0.57 | −0.57 |
| 1.40 | −0.61 | −0.61 |
| 1.50 | −0.65 | −0.65 |
| 1.60 | −0.70 | −0.70 |
| 1.70 | −0.74 | −0.74 |
| 1.80 | −0.78 | −0.78 |
| 1.90 | −0.83 | −0.83 |
| 2.00 | −0.87 | −0.87 |
| 2.10 | −0.91 | −0.91 |
| 2.20 | −0.96 | −0.96 |
| 2.30 | −1.00 | −1.00 |
| 2.40 | −1.03 | −1.03 |
| 2.50 | −0.78 | −0.83 |
| 2.60 | 1.02 | 0.48 |
| 2.70 | 0.94 | 0.35 |
| 2.80 | 1.41 | 0.04 |
| 2.90 | 3.32 | 0.38 |
| 3.00 | 3.45 | 0.28 |
| 3.10 | 1.66 | −0.15 |
| 3.20 | 0.12 | −0.30 |
| 3.30 | −0.35 | −0.05 |
| 3.40 | −0.28 | 0.39 |
| 3.50 | 0.16 | 1.33 |
| 3.60 | 0.57 | 2.19 |
| 3.70 | 0.52 | 2.19 |
| 3.80 | 0.10 | 1.55 |
| 3.90 | −0.36 | 0.80 |
| 4.00 | −0.45 | 0.37 |
| 4.10 | −0.13 | 0.27 |
| 4.20 | −0.15 | 0.17 |
| 4.30 | −0.53 | −0.10 |
| 4.40 | −0.71 | −0.42 |
| 4.50 | −0.73 | −0.70 |
| 4.60 | −0.71 | −0.87 |
| 4.70 | −0.61 | −0.96 |
| 4.80 | −0.43 | −1.08 |
| 4.90 | −0.21 | −1.16 |
| 5.00 | −0.03 | −1.10 |
| 5.10 | 0.11 | −0.89 |
| 5.20 | 0.28 | −0.52 |
| 5.30 | 0.19 | −0.21 |
| 5.40 | 0.11 | 0.29 |
| 5.50 | 0.40 | 1.32 |
| 5.60 | 0.67 | 2.09 |
| 5.70 | 0.49 | 1.70 |
| 5.80 | 0.04 | 0.49 |
| 5.90 | −0.19 | −0.43 |
| 6.00 | −0.08 | −0.69 |
| 6.10 | 0.10 | −0.58 |
| 6.20 | 0.13 | −0.43 |
| 6.30 | 0.13 | −0.27 |
| 6.40 | 0.26 | −0.02 |
| 6.50 | 0.38 | 0.20 |
| 6.60 | 0.22 | 0.26 |
| 6.70 | −0.13 | 0.24 |
| 6.80 | −0.39 | 0.25 |
| 6.90 | −0.43 | 0.29 |
| 7.00 | −0.36 | 0.24 |
| 7.10 | −0.28 | 0.07 |
| 7.20 | −0.14 | −0.08 |
| 7.30 | 0.14 | 0.00 |
| 7.40 | 0.52 | 0.29 |
| 7.50 | 0.77 | 0.43 |
| 7.60 | 0.72 | 0.20 |
| 7.70 | 0.38 | −0.27 |
| 7.80 | −0.05 | −0.66 |
| 7.90 | −0.36 | −0.77 |
| 8.00 | −0.44 | −0.59 |

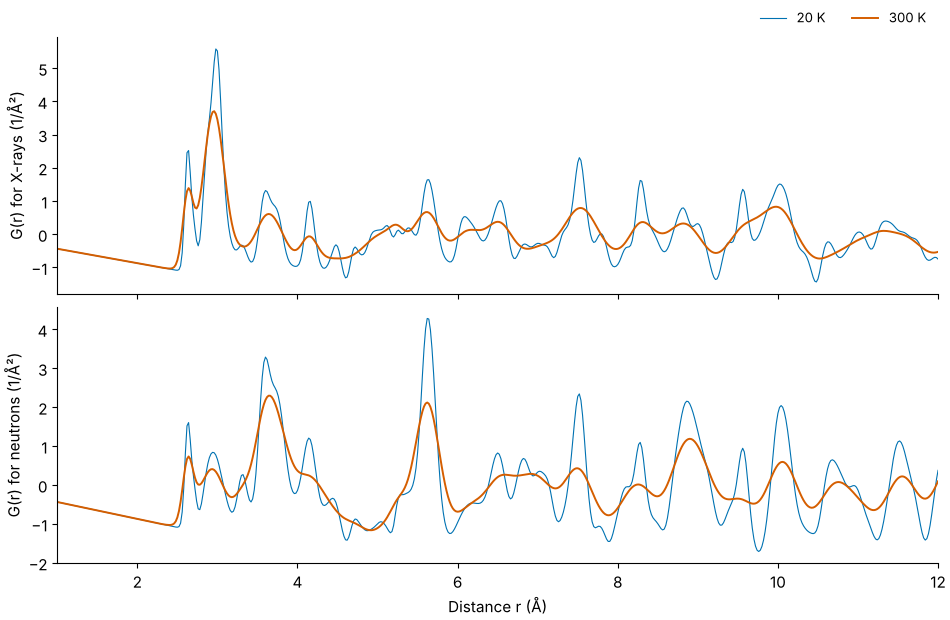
The reduced pair distribution function of S1 at 20 and 300 K, weighted for X-rays and for neutrons. The peaks' widths come from harmonic vibration alone, with no instrument's blur.

#### Kinetic energies and isotopes

An atom's kinetic energy K is half of its share of every mode's energy, and its mean force constant is its mass times its mean square angular frequency. K exceeds the classical 3kT/2 by an amount that, when hot, goes as the force constant over the mass, so among one element's sites the stiffest draws the heavy isotopes most. Modes too soft to count elsewhere are given their classical energy here. For a nominal isotope one unit heavier than the element's mean mass m, whether or not it has one, ln β = (K/kT − 3/2)/(m + 1), to first order in the mass. For the first site below at 300 K that is (39.790/25.852 − 1.5)/(79.90 + 1) = 0.48×10⁻³. Between two phases at equilibrium the difference of their 1000 ln β is the vibrational part of the fractionation, per thousand. In the heaviest elements the nucleus's size matters more.

| Element | Atoms | Nearest neighbour (Å) | K at 20 K (meV) | K at 300 K | K at 600 K | Force constant (N/m) | 1000 ln β at 300 K | At 600 K |
| --- | --- | --- | --- | --- | --- | --- | --- | --- |
| Br | 1 | 3.004 | 10.386 | 39.790 | 78.065 | 65 | 0.48 | 0.12 |
| Br | 1 | 3.004 | 10.415 | 39.796 | 78.068 | 65 | 0.49 | 0.12 |
| Br | 1 | 2.934 | 9.666 | 39.648 | 77.993 | 55 | 0.42 | 0.10 |
| Br | 1 | 2.706 | 10.361 | 39.773 | 78.056 | 63 | 0.48 | 0.12 |
| Br | 1 | 2.853 | 10.417 | 39.810 | 78.075 | 66 | 0.49 | 0.12 |
| Br | 1 | 2.859 | 10.365 | 39.799 | 78.070 | 65 | 0.49 | 0.12 |
| Br | 1 | 2.860 | 10.377 | 39.790 | 78.065 | 65 | 0.48 | 0.12 |
| Br | 1 | 2.645 | 10.922 | 39.884 | 78.112 | 71 | 0.53 | 0.13 |
| Br | 1 | 2.901 | 10.180 | 39.745 | 78.042 | 62 | 0.46 | 0.12 |
| Br | 1 | 2.908 | 10.391 | 39.777 | 78.058 | 64 | 0.48 | 0.12 |
| Br | 1 | 2.924 | 10.217 | 39.745 | 78.042 | 62 | 0.46 | 0.12 |
| Br | 1 | 2.911 | 10.150 | 39.737 | 78.038 | 61 | 0.46 | 0.12 |
| Br | 1 | 3.012 | 10.176 | 39.746 | 78.042 | 62 | 0.46 | 0.12 |
| Br | 1 | 2.856 | 10.488 | 39.835 | 78.088 | 68 | 0.51 | 0.13 |
| Br | 1 | 2.994 | 10.701 | 39.855 | 78.098 | 69 | 0.51 | 0.13 |
| Br | 1 | 2.865 | 10.285 | 39.798 | 78.069 | 65 | 0.49 | 0.12 |
| Br | 1 | 3.002 | 10.504 | 39.815 | 78.077 | 66 | 0.50 | 0.12 |
| Br | 1 | 3.008 | 10.401 | 39.794 | 78.066 | 65 | 0.49 | 0.12 |
| Br | 1 | 2.993 | 10.508 | 39.813 | 78.076 | 66 | 0.49 | 0.12 |
| Br | 1 | 2.865 | 10.249 | 39.795 | 78.068 | 65 | 0.49 | 0.12 |
| Br | 1 | 3.038 | 10.063 | 39.726 | 78.032 | 60 | 0.45 | 0.11 |
| Br | 1 | 2.861 | 10.462 | 39.830 | 78.085 | 67 | 0.50 | 0.13 |
| Sm | 1 | 2.862 | 9.678 | 39.730 | 78.035 | 114 | 0.24 | 0.06 |
| Sm | 1 | 2.856 | 9.607 | 39.722 | 78.031 | 113 | 0.24 | 0.06 |
| Sm | 1 | 2.858 | 9.613 | 39.721 | 78.030 | 113 | 0.24 | 0.06 |
| Sm | 1 | 2.861 | 9.652 | 39.728 | 78.034 | 114 | 0.24 | 0.06 |
| Sm | 1 | 2.901 | 9.967 | 39.772 | 78.056 | 119 | 0.25 | 0.06 |
| Sm | 1 | 2.908 | 9.749 | 39.730 | 78.035 | 114 | 0.24 | 0.06 |
| Sm | 1 | 2.859 | 9.725 | 39.737 | 78.039 | 115 | 0.25 | 0.06 |
| Sm | 1 | 2.853 | 9.608 | 39.713 | 78.026 | 112 | 0.24 | 0.06 |
| Au | 1 | 2.631 | 7.910 | 39.495 | 77.917 | 113 | 0.14 | 0.04 |
| Au | 1 | 2.614 | 8.856 | 39.618 | 77.979 | 132 | 0.16 | 0.04 |
| Au | 1 | 2.630 | 7.647 | 39.433 | 77.885 | 103 | 0.13 | 0.03 |
| Au | 1 | 2.614 | 8.666 | 39.600 | 77.970 | 130 | 0.16 | 0.04 |
| Au | 1 | 2.628 | 8.727 | 39.573 | 77.956 | 125 | 0.16 | 0.04 |
| Au | 1 | 2.628 | 8.596 | 39.572 | 77.955 | 125 | 0.16 | 0.04 |

### Limits

As a test, six supercells were drawn from the harmonic phonons' own distribution of displacements, with zero-point motion. This is the rms force that the harmonic constants miss in them, as a share of the whole, at the first of 100, 300 and 600 K where it passes 40%. The test's supercell is smaller than the phonons', and has harmonic constants of its own. A large share need not shift an element's mean frequency much.

| T (K) | All atoms of S1 | Br | Sm | Au |
| --- | --- | --- | --- | --- |
| 600 | 41% | 40% | 41% | 41% |

The motion is harmonic, so the peaks are symmetric. These values have no error bar of their own. The potential has no spins, so magnetic order, its heat capacity and its coupling to the lattice are left out. In S1 41% of the rms force at 600 K isn't harmonic, so its values at that temperature and above are rough. No separate long-range electric term is added to the phonons, so the splitting of longitudinal from transverse optical modes is missing at Γ and rough near it. A shell ends at the widest gap in its distances that begins within 1.35 times the shortest. For loose contacts a small change of structure can move that end far, so their counts and means can't be compared between polymorphs. The Br–Br contacts stop at 3.318 Å, and the next is at 3.432 Å. Neutrons are strongly absorbed by natural Sm, and that absorption is left out.
